# Simulated properties of Ta3Al5Te12N2, polymorph S16

The nominal charges in Ta3Al5Te12N2 are Ta +5, Al +3, Te -2 and N -3. A structure search gave the polymorphs and their orderings their names. “The learned potential” is the interatomic potential of that search. Our DFT code, like VASP, is a plane-wave DFT code. These logs supplement a report on the compound, whose other calculations supply the inputs that aren't derived here.

S16, an ordered state, as relaxed in r²SCAN+rVV10 with no U, in fractional coordinates:
P1; a 7.868, b 11.178, c 15.306, α 95.3, β 95.9, γ 90.3
Ta 0.758 0.450 0.776
Ta 0.081 0.542 0.895
Ta 0.029 0.392 0.647
Ta 0.264 0.359 0.799
Ta 0.487 0.541 0.897
Ta 0.437 0.393 0.648
Al 0.743 0.759 0.690
Al 0.683 0.212 0.391
Al 0.345 0.760 0.168
Al 0.865 0.068 0.177
Al 0.430 0.896 0.346
Al 0.244 0.771 0.688
Al 0.175 0.191 0.381
Al 0.816 0.823 0.111
Al 0.401 0.045 0.181
Al 0.890 0.882 0.324
Te 0.069 0.694 0.062
Te 0.954 0.338 0.447
Te 0.283 0.127 0.827
Te 0.982 0.898 0.662
Te 0.773 0.693 0.854
Te 0.737 0.236 0.672
Te 0.698 0.998 0.441
Te 0.768 0.007 0.003
Te 0.727 0.541 0.603
Te 0.298 0.399 0.987
Te 0.510 0.683 0.407
Te 0.633 0.224 0.220
Te 0.583 0.654 0.082
Te 0.432 0.332 0.449
Te 0.253 0.603 0.274
Te 0.493 0.893 0.649
Te 0.282 0.730 0.856
Te 0.230 0.194 0.641
Te 0.170 0.970 0.429
Te 0.416 0.011 0.009
Te 0.220 0.569 0.585
Te 0.795 0.394 0.944
Te 0.844 0.656 0.350
Te 0.146 0.200 0.206
N 0.036 0.455 0.774
N 0.401 0.904 0.228
N 0.483 0.454 0.775
N 0.863 0.919 0.212
Ta has 5 or 6 Te/N at 1.99–3.07 Å; Al has 4 Te/N at 1.79–2.77 Å; Te–Te contacts of 2.78–3.00 Å.
By those neighbours, the Ta polyhedra share corners, edges and faces with one another and form chains; the Al polyhedra share corners and edges with one another and form chains. All the bonds between cations and anions together form sheets.

A calculation below may use another cell or other axes, or relax the structure again.

## Charges and bonding of Ta3Al5Te12N2 in polymorph S16

It is one ordered structure, in space group P1.

Bader's analysis divides space at the surfaces across which the electron density has no gradient, so that each nucleus has a basin. The basins were found in the density of all electrons, rebuilt from the projector-augmented waves, with the weights of Yu and Trinkle in critic2. The smooth valence density was then added up in them, since a grid can't resolve the cusps at the nuclei.

The cell has 44 atoms, and these vectors in Å, which fix the axes x, y and z and all fractional coordinates: a₁ = (7.8682, 0.0124, 0.0022); a₂ = (-0.0819, 11.1780, 0.0311); a₃ = (-1.5859, -1.4746, 15.1519). The density is that of r²SCAN+rVV10 in VASP at 600 eV, on a 3×2×2 mesh of k-points, and is tabulated on a grid of 144×192×256 points.

```
       N       E                     dE             d eps       ncg     rms          rms(c)
DAV:   1    -0.103618628250E+04   -0.10362E+04   -0.11533E+01  3008   0.111E+01    0.834E+01
DAV:   2    -0.103612038507E+04    0.65897E-01   -0.80357E-01  4368   0.372E+00    0.528E+01
DAV:   3    -0.103613381874E+04   -0.13434E-01   -0.42088E-01  3464   0.174E+00    0.251E+00
DAV:   4    -0.103612056290E+04    0.13256E-01   -0.89324E-02  3736   0.994E-01    0.105E+00
DAV:   5    -0.103611971992E+04    0.84298E-03   -0.26699E-02  4056   0.456E-01    0.979E-01
DAV:   6    -0.103611961778E+04    0.10214E-03   -0.57904E-03  4184   0.231E-01    0.558E-01
DAV:   7    -0.103611993701E+04   -0.31923E-03   -0.36162E-03  4400   0.174E-01    0.224E-01
DAV:   8    -0.103611972391E+04    0.21310E-03   -0.79604E-04  4152   0.134E-01    0.117E-01
DAV:   9    -0.103611977057E+04   -0.46666E-04   -0.12087E-03  4176   0.824E-02    0.842E-02
DAV:  10    -0.103611974044E+04    0.30134E-04   -0.10811E-04  3432   0.498E-02    0.437E-02
DAV:  11    -0.103611976390E+04   -0.23457E-04   -0.23983E-04  3928   0.414E-02    0.297E-02
DAV:  12    -0.103611975514E+04    0.87546E-05   -0.21351E-05  2344   0.266E-02
   1 F= -.10361198E+04 E0= -.10361198E+04  d E =-.469909E-14
```

This is critic2's table, with the atoms in order of atomic number. Volumes are in bohr³, each of 0.14818 Å³. The last column has the valence electrons in each basin, and the columns cp, ncp and mult, which label the sites, aren't used. Nor are Pop and Lap, the sums of the whole density and its Laplacian, which the cusps spoil.

```
* Integrated atomic properties
# Integrable properties 1 to 4
# Id   cp   ncp   Name  Z   mult     Volume            Pop             Lap          electrons
  1    1    1      N    7   --   8.91341942E+01  8.62294309E+00 -2.39468400E-01  6.60748292E+00
  2    2    2      N    7   --   1.56369072E+02  9.36093200E+00  1.22280078E-01  7.33165311E+00
  3    3    3      N    7   --   8.86589837E+01  8.61342801E+00  1.56184109E+00  6.60985191E+00
  4    4    4      N    7   --   1.56011137E+02  9.36320916E+00 -4.18023636E-01  7.32940195E+00
  5    5    5      Al   13  --   5.75246595E+01  1.10045377E+01  2.28448473E-01  1.05665209E+00
  6    6    6      Al   13  --   5.38168064E+01  1.09989674E+01 -4.62359724E-02  1.04018371E+00
  7    7    7      Al   13  --   4.51621541E+01  1.10100441E+01  5.44874777E-02  8.61561969E-01
  8    8    8      Al   13  --   4.68498409E+01  1.08075869E+01  2.62104344E-01  8.84952221E-01
  9    9    9      Al   13  --   4.39766343E+01  1.08150145E+01 -3.93038457E-02  8.68200514E-01
  10   10   10     Al   13  --   5.53781975E+01  1.13162240E+01  1.46470422E-01  1.05537771E+00
  11   11   11     Al   13  --   5.97153873E+01  1.09867456E+01 -1.60804094E-01  1.10167621E+00
  12   12   12     Al   13  --   4.64024666E+01  1.07419275E+01 -1.99791931E-01  8.76593727E-01
  13   13   13     Al   13  --   4.75428525E+01  1.07374237E+01  4.20407595E-02  8.84687618E-01
  14   14   14     Al   13  --   4.71266284E+01  1.08659550E+01  2.31559037E-01  8.75556003E-01
  15   15   15     Te   52  --   3.08381401E+02  5.68486626E+01  6.58404733E-02  7.20676282E+00
  16   16   16     Te   52  --   2.97962068E+02  5.16672603E+01 -6.14973237E-02  7.19703455E+00
  17   17   17     Te   52  --   3.26979731E+02  5.06645523E+01  1.96100474E+00  6.32267705E+00
  18   18   18     Te   52  --   3.51367948E+02  5.13980244E+01 -3.91751465E-01  7.22194931E+00
  19   19   19     Te   52  --   2.62821209E+02  5.12477609E+01 -1.09896176E-01  6.89950315E+00
  20   20   20     Te   52  --   2.97492134E+02  5.24596403E+01 -1.57736670E+00  6.63219975E+00
  21   21   21     Te   52  --   3.01516482E+02  5.17176056E+01  1.32111731E-01  7.34511950E+00
  22   22   22     Te   52  --   3.61463977E+02  5.10313266E+01 -8.38597112E-01  6.69472439E+00
  23   23   23     Te   52  --   2.49259010E+02  5.12724240E+01 -1.54014104E-01  6.90318017E+00
  24   24   24     Te   52  --   2.90003670E+02  5.08294316E+01 -1.31769785E-01  6.54016871E+00
  25   25   25     Te   52  --   2.55441251E+02  5.12738681E+01  3.62222279E-01  6.31078606E+00
  26   26   26     Te   52  --   3.62383445E+02  5.36743031E+01 -1.04658117E-01  7.32850790E+00
  27   27   27     Te   52  --   3.18684356E+02  5.18182777E+01 -4.33883245E-01  7.20832576E+00
  28   28   28     Te   52  --   2.93426902E+02  5.23190273E+01 -1.49450499E+00  7.19590326E+00
  29   29   29     Te   52  --   3.31211029E+02  5.15161689E+01 -1.32253053E-01  6.52386209E+00
  30   30   30     Te   52  --   3.37163760E+02  5.21562841E+01  1.13989254E-01  7.21394326E+00
  31   31   31     Te   52  --   2.75070745E+02  5.14646414E+01  1.17927829E-01  6.85763685E+00
  32   32   32     Te   52  --   2.29804286E+02  5.92976488E+01  4.62269904E-01  6.43615492E+00
  33   33   33     Te   52  --   3.12353155E+02  5.19885229E+01 -2.55488599E-02  7.32070139E+00
  34   34   34     Te   52  --   3.03551057E+02  5.24152473E+01  5.99232598E-01  6.50054071E+00
  35   35   35     Te   52  --   2.73722244E+02  5.13868107E+01 -1.27717416E-02  6.87411667E+00
  36   36   36     Te   52  --   3.33103762E+02  5.09723846E+01  1.96720803E-01  6.62898406E+00
  37   37   37     Te   52  --   3.42351924E+02  5.08871259E+01  3.58059227E-01  6.55286049E+00
  38   38   38     Te   52  --   3.65823139E+02  5.17222469E+01 -1.32244359E-01  7.32821476E+00
  39   39   39     Ta   73  --   9.36393424E+01  6.72481712E+01 -6.37337772E-01  1.13257990E+01
  40   40   40     Ta   73  --   1.05333588E+02  7.22154020E+01 -9.17297696E-02  1.15926274E+01
  41   41   41     Ta   73  --   1.06440921E+02  6.99758765E+01  5.55564822E-01  1.16156154E+01
  42   42   42     Ta   73  --   1.02722703E+02  7.01090499E+01 -6.60640263E-01  1.16207313E+01
  43   43   43     Ta   73  --   1.05933042E+02  6.93801994E+01  3.04500036E-01  1.15976365E+01
  44   44   44     Ta   73  --   1.06716672E+02  6.97328675E+01  2.15417333E-01  1.16199007E+01
------------------------------------------------------------------------------------------------
  Sum                            8.99579397E+03  1.81593575E+03 -5.31619748E-11  2.72000000E+02
```

critic2 took 29.9 s, reading the grids included, with 16 threads (AMD EPYC).

The basins hold 272.000 of the cell's 272 valence electrons, and fill 1333.04 of its 1333.04 Å³. An atom's charge is the valence count that the calculation gives it, less the electrons N in its basin. Its radius is that of a sphere of the basin's volume.

| Site | Atoms | Fractional position | Valence | N | Charge (e) | Volume (Å³) | Radius (Å) |
| --- | --- | --- | --- | --- | --- | --- | --- |
| Ta1 | 1 | 0.758 0.450 0.776 | 13 | 11.326 | +1.674 | 13.88 | 1.49 |
| Ta2 | 1 | 0.081 0.542 0.895 | 13 | 11.593 | +1.407 | 15.61 | 1.55 |
| Ta3 | 1 | 0.029 0.392 0.647 | 13 | 11.616 | +1.384 | 15.77 | 1.56 |
| Ta4 | 1 | 0.264 0.359 0.799 | 13 | 11.621 | +1.379 | 15.22 | 1.54 |
| Ta5 | 1 | 0.487 0.541 0.897 | 13 | 11.598 | +1.402 | 15.70 | 1.55 |
| Ta6 | 1 | 0.437 0.393 0.648 | 13 | 11.620 | +1.380 | 15.81 | 1.56 |
| Al1 | 1 | 0.743 0.759 0.690 | 3 | 1.057 | +1.943 | 8.52 | 1.27 |
| Al2 | 1 | 0.683 0.212 0.391 | 3 | 1.040 | +1.960 | 7.97 | 1.24 |
| Al3 | 1 | 0.345 0.760 0.168 | 3 | 0.862 | +2.138 | 6.69 | 1.17 |
| Al4 | 1 | 0.865 0.068 0.177 | 3 | 0.885 | +2.115 | 6.94 | 1.18 |
| Al5 | 1 | 0.430 0.896 0.346 | 3 | 0.868 | +2.132 | 6.52 | 1.16 |
| Al6 | 1 | 0.244 0.771 0.688 | 3 | 1.055 | +1.945 | 8.21 | 1.25 |
| Al7 | 1 | 0.175 0.191 0.381 | 3 | 1.102 | +1.898 | 8.85 | 1.28 |
| Al8 | 1 | 0.816 0.823 0.111 | 3 | 0.877 | +2.123 | 6.88 | 1.18 |
| Al9 | 1 | 0.401 0.045 0.181 | 3 | 0.885 | +2.115 | 7.05 | 1.19 |
| Al10 | 1 | 0.890 0.882 0.324 | 3 | 0.876 | +2.124 | 6.98 | 1.19 |
| Te1 | 1 | 0.069 0.694 0.062 | 6 | 7.207 | -1.207 | 45.70 | 2.22 |
| Te2 | 1 | 0.954 0.338 0.447 | 6 | 7.197 | -1.197 | 44.15 | 2.19 |
| Te3 | 1 | 0.283 0.127 0.827 | 6 | 6.323 | -0.323 | 48.45 | 2.26 |
| Te4 | 1 | 0.982 0.898 0.662 | 6 | 7.222 | -1.222 | 52.07 | 2.32 |
| Te5 | 1 | 0.773 0.693 0.854 | 6 | 6.899 | -0.899 | 38.95 | 2.10 |
| Te6 | 1 | 0.737 0.236 0.672 | 6 | 6.632 | -0.632 | 44.08 | 2.19 |
| Te7 | 1 | 0.698 0.998 0.441 | 6 | 7.345 | -1.345 | 44.68 | 2.20 |
| Te8 | 1 | 0.768 0.007 0.003 | 6 | 6.695 | -0.695 | 53.56 | 2.34 |
| Te9 | 1 | 0.727 0.541 0.604 | 6 | 6.903 | -0.903 | 36.94 | 2.07 |
| Te10 | 1 | 0.298 0.399 0.987 | 6 | 6.540 | -0.540 | 42.97 | 2.17 |
| Te11 | 1 | 0.510 0.683 0.407 | 6 | 6.311 | -0.311 | 37.85 | 2.08 |
| Te12 | 1 | 0.633 0.224 0.220 | 6 | 7.329 | -1.329 | 53.70 | 2.34 |
| Te13 | 1 | 0.583 0.654 0.082 | 6 | 7.208 | -1.208 | 47.22 | 2.24 |
| Te14 | 1 | 0.432 0.332 0.449 | 6 | 7.196 | -1.196 | 43.48 | 2.18 |
| Te15 | 1 | 0.253 0.603 0.274 | 6 | 6.524 | -0.524 | 49.08 | 2.27 |
| Te16 | 1 | 0.493 0.893 0.649 | 6 | 7.214 | -1.214 | 49.96 | 2.28 |
| Te17 | 1 | 0.281 0.730 0.856 | 6 | 6.858 | -0.858 | 40.76 | 2.13 |
| Te18 | 1 | 0.230 0.194 0.641 | 6 | 6.436 | -0.436 | 34.05 | 2.01 |
| Te19 | 1 | 0.170 0.970 0.429 | 6 | 7.321 | -1.321 | 46.29 | 2.23 |
| Te20 | 1 | 0.416 0.011 0.009 | 6 | 6.500 | -0.500 | 44.98 | 2.21 |
| Te21 | 1 | 0.220 0.569 0.585 | 6 | 6.874 | -0.874 | 40.56 | 2.13 |
| Te22 | 1 | 0.795 0.394 0.944 | 6 | 6.629 | -0.629 | 49.36 | 2.28 |
| Te23 | 1 | 0.844 0.656 0.350 | 6 | 6.553 | -0.553 | 50.73 | 2.30 |
| Te24 | 1 | 0.146 0.200 0.206 | 6 | 7.328 | -1.328 | 54.21 | 2.35 |
| N1 | 1 | 0.036 0.455 0.774 | 5 | 6.607 | -1.607 | 13.21 | 1.47 |
| N2 | 1 | 0.401 0.904 0.228 | 5 | 7.332 | -2.332 | 23.17 | 1.77 |
| N3 | 1 | 0.483 0.454 0.775 | 5 | 6.610 | -1.610 | 13.14 | 1.46 |
| N4 | 1 | 0.863 0.919 0.212 | 5 | 7.329 | -2.329 | 23.12 | 1.77 |

For an error bar the charges were found again in r²SCAN with lighter settings: 500 eV, a 2×2×1 mesh, a grid of 108×160×216 points and no rVV10.

```
* Integrated atomic properties
# Integrable properties 1 to 4
# Id   cp   ncp   Name  Z   mult     Volume            Pop             Lap          electrons
  1    1    1      N    7   --   8.85738453E+01  8.66583336E+00 -3.12120079E+00  6.60012849E+00
  2    2    2      N    7   --   1.56563464E+02  9.34402478E+00 -4.05074472E-01  7.32236095E+00
  3    3    3      N    7   --   8.81465643E+01  8.60088541E+00 -3.66818874E+00  6.60284063E+00
  4    4    4      N    7   --   1.56217639E+02  9.39528614E+00 -4.94722979E-01  7.32045389E+00
  5    5    5      Al   13  --   5.77924257E+01  1.10718037E+01  3.21278165E-01  1.06011583E+00
  6    6    6      Al   13  --   5.39103807E+01  1.09722401E+01 -5.16456453E-03  1.04020840E+00
  7    7    7      Al   13  --   4.53095651E+01  1.07053036E+01  5.05098058E-02  8.63173429E-01
  8    8    8      Al   13  --   4.67040861E+01  1.07551815E+01  3.09812133E-01  8.84338912E-01
  9    9    9      Al   13  --   4.40173598E+01  1.05286383E+01  2.09337969E-01  8.68978537E-01
  10   10   10     Al   13  --   5.54410987E+01  1.07955508E+01 -5.39439667E-01  1.05464906E+00
  11   11   11     Al   13  --   6.04696801E+01  1.09724237E+01 -2.20674806E-01  1.10759253E+00
  12   12   12     Al   13  --   4.68017345E+01  1.09959961E+01 -4.49267683E-02  8.81673348E-01
  13   13   13     Al   13  --   4.81459984E+01  1.10384620E+01  1.28704692E-01  8.90803587E-01
  14   14   14     Al   13  --   4.78130573E+01  1.16463481E+01  3.56260718E-01  8.82981126E-01
  15   15   15     Te   52  --   3.07100105E+02  5.10117231E+01 -5.32055874E-02  7.20343907E+00
  16   16   16     Te   52  --   2.97356043E+02  5.20253801E+01 -3.17624387E-01  7.19640719E+00
  17   17   17     Te   52  --   3.28056358E+02  4.97700539E+01 -3.70660722E-03  6.32894702E+00
  18   18   18     Te   52  --   3.50046231E+02  5.53968423E+01  4.39454795E-01  7.21955671E+00
  19   19   19     Te   52  --   2.63046537E+02  5.06798553E+01 -9.48165929E-01  6.89712552E+00
  20   20   20     Te   52  --   2.97051588E+02  5.07798817E+01  3.13843833E-01  6.63073458E+00
  21   21   21     Te   52  --   3.01471592E+02  5.13384559E+01 -2.81163960E-01  7.34400814E+00
  22   22   22     Te   52  --   3.62519033E+02  5.19202239E+01 -1.47578340E+00  6.69916816E+00
  23   23   23     Te   52  --   2.49366682E+02  5.01921783E+01 -4.53620505E-02  6.90243572E+00
  24   24   24     Te   52  --   2.90790996E+02  5.17705950E+01  8.18127336E-01  6.54566516E+00
  25   25   25     Te   52  --   2.55331718E+02  5.34896484E+01  1.26136365E+00  6.30882752E+00
  26   26   26     Te   52  --   3.62633438E+02  5.11661595E+01 -6.79020737E-02  7.33006192E+00
  27   27   27     Te   52  --   3.18261893E+02  5.15091121E+01  9.40084438E-01  7.20787118E+00
  28   28   28     Te   52  --   2.92848909E+02  5.30996763E+01 -1.76167786E+00  7.19333155E+00
  29   29   29     Te   52  --   3.32619272E+02  5.06635444E+01 -1.24814361E-01  6.53661161E+00
  30   30   30     Te   52  --   3.36166295E+02  5.41025095E+01  9.37359642E-01  7.21162533E+00
  31   31   31     Te   52  --   2.75830401E+02  5.13117019E+01 -2.21258690E-02  6.85996792E+00
  32   32   32     Te   52  --   2.30599259E+02  5.11694459E+01 -4.62332870E-01  6.44135461E+00
  33   33   33     Te   52  --   3.11554448E+02  5.15979326E+01  6.98069328E-02  7.31652435E+00
  34   34   34     Te   52  --   3.04353227E+02  5.91048951E+01  3.66795915E-01  6.50385826E+00
  35   35   35     Te   52  --   2.74153889E+02  5.17415541E+01 -7.10340556E-02  6.87698120E+00
  36   36   36     Te   52  --   3.32364414E+02  8.57114792E+01  2.76792272E+00  6.62319980E+00
  37   37   37     Te   52  --   3.41968701E+02  5.13862846E+01 -9.57128375E-02  6.54553319E+00
  38   38   38     Te   52  --   3.64536801E+02  5.18392945E+01  2.72434656E-01  7.32485994E+00
  39   39   39     Ta   73  --   9.40375926E+01  7.03654273E+01  3.62620955E-01  1.13283437E+01
  40   40   40     Ta   73  --   1.04711494E+02  6.84864829E+01  1.07920603E+00  1.15892340E+01
  41   41   41     Ta   73  --   1.05909677E+02  7.38908758E+01  9.78494664E-01  1.16143447E+01
  42   42   42     Ta   73  --   1.03678740E+02  6.46236669E+01 -9.04765162E-01  1.16273033E+01
  43   43   43     Ta   73  --   1.05351846E+02  6.50078486E+01 -1.06078193E+00  1.15938432E+01
  44   44   44     Ta   73  --   1.06169890E+02  7.74478712E+01  4.21213268E+00  1.16185364E+01
------------------------------------------------------------------------------------------------
  Sum                            8.99579397E+03  1.84808858E+03  5.82653925E-11  2.72000000E+02
```

critic2 took 15.3 s, reading the grids included, with 16 threads (AMD EPYC).

Then they were found with those settings in the hybrid HSE06.

```
       N       E                     dE             d eps       ncg     rms          rms(c)
DAV:   1    -0.293517647423E+03   -0.29352E+03   -0.88438E+00  1456   0.978E+00    0.201E+02
DAV:   2    -0.293662009548E+03   -0.14436E+00   -0.16484E+00  2448   0.346E+00    0.267E+02
DAV:   3    -0.293644764526E+03    0.17245E-01   -0.11227E-01  2136   0.101E+00    0.232E+02
DAV:   4    -0.293645246625E+03   -0.48210E-03   -0.35948E-02  1952   0.489E-01    0.184E+02
DAV:   5    -0.293647038714E+03   -0.17921E-02   -0.10950E-02  2024   0.293E-01    0.148E+02
DAV:   6    -0.293648881822E+03   -0.18431E-02   -0.40158E-03  1488   0.180E-01    0.117E+02
DAV:   7    -0.293650598379E+03   -0.17166E-02   -0.16023E-03   952   0.139E-01    0.921E+01
DAV:   8    -0.293651875200E+03   -0.12768E-02   -0.14358E-03  1040   0.151E-01    0.741E+01
DAV:   9    -0.293652765546E+03   -0.89035E-03   -0.97274E-04   888   0.133E-01    0.583E+01
DAV:  10    -0.293653360693E+03   -0.59515E-03   -0.73469E-04   816   0.141E-01    0.449E+01
DAV:  11    -0.293653811029E+03   -0.45034E-03   -0.12065E-03   848   0.136E-01    0.379E+01
DAV:  12    -0.293654135162E+03   -0.32413E-03   -0.51770E-04   768   0.121E-01    0.295E+01
DAV:  13    -0.293654352228E+03   -0.21707E-03   -0.46439E-04   768   0.116E-01    0.235E+01
DAV:  14    -0.293654508905E+03   -0.15668E-03   -0.40517E-04   768   0.112E-01
   1 F= -.29365451E+03 E0= -.29365451E+03  d E =-.602746E-20
```

```
* Integrated atomic properties
# Integrable properties 1 to 4
# Id   cp   ncp   Name  Z   mult     Volume            Pop             Lap          electrons
  1    1    1      N    7   --   8.87666961E+01  8.69039102E+00 -3.04398947E+00  6.62462667E+00
  2    2    2      N    7   --   1.55984731E+02  9.33429248E+00 -4.05687172E-01  7.31345448E+00
  3    3    3      N    7   --   8.83491418E+01  8.62593789E+00 -3.65293231E+00  6.62775172E+00
  4    4    4      N    7   --   1.55651427E+02  9.38571302E+00 -5.01568584E-01  7.31136517E+00
  5    5    5      Al   13  --   5.90628585E+01  1.10979081E+01  3.21816601E-01  1.08565631E+00
  6    6    6      Al   13  --   5.51103062E+01  1.09982948E+01  4.17813567E-03  1.06569980E+00
  7    7    7      Al   13  --   4.61758537E+01  1.07260964E+01  4.99941842E-02  8.83410291E-01
  8    8    8      Al   13  --   4.75513310E+01  1.07746605E+01  3.13786580E-01  9.03352950E-01
  9    9    9      Al   13  --   4.48416695E+01  1.05488417E+01  1.95702053E-01  8.88663531E-01
  10   10   10     Al   13  --   5.66538145E+01  1.08215621E+01 -5.37567272E-01  1.08009786E+00
  11   11   11     Al   13  --   6.13894266E+01  1.09936124E+01 -2.05531975E-01  1.12835626E+00
  12   12   12     Al   13  --   4.76143782E+01  1.10153896E+01 -4.07361735E-02  9.00567392E-01
  13   13   13     Al   13  --   4.89330237E+01  1.10564249E+01  1.87446812E-01  9.08320803E-01
  14   14   14     Al   13  --   4.86301717E+01  1.16649897E+01  3.66294314E-01  9.01152194E-01
  15   15   15     Te   52  --   3.06893954E+02  5.10108650E+01 -6.09531829E-02  7.20223647E+00
  16   16   16     Te   52  --   2.96517139E+02  5.20126001E+01 -3.23548904E-01  7.18376402E+00
  17   17   17     Te   52  --   3.26977694E+02  4.97549118E+01  4.77432128E-02  6.31463260E+00
  18   18   18     Te   52  --   3.50013446E+02  5.53923890E+01  4.30904970E-01  7.21565158E+00
  19   19   19     Te   52  --   2.61640441E+02  5.06614142E+01 -9.10212864E-01  6.87866727E+00
  20   20   20     Te   52  --   2.96062730E+02  5.07723467E+01  3.58976876E-01  6.62354955E+00
  21   21   21     Te   52  --   3.00730999E+02  5.13224417E+01 -3.33046907E-01  7.32779632E+00
  22   22   22     Te   52  --   3.62725550E+02  5.19114644E+01 -1.44515014E+00  6.69194102E+00
  23   23   23     Te   52  --   2.48240162E+02  5.01754042E+01  1.74455049E-02  6.88565051E+00
  24   24   24     Te   52  --   2.89643202E+02  5.17575512E+01  9.51963058E-01  6.53292027E+00
  25   25   25     Te   52  --   2.55577033E+02  5.34956962E+01  1.15766710E+00  6.31466611E+00
  26   26   26     Te   52  --   3.62249291E+02  5.11500020E+01  5.86654284E-02  7.31466686E+00
  27   27   27     Te   52  --   3.17467140E+02  5.14983735E+01  9.40477670E-01  7.19686820E+00
  28   28   28     Te   52  --   2.92087450E+02  5.30879397E+01 -1.62973043E+00  7.18169908E+00
  29   29   29     Te   52  --   3.32196231E+02  5.06521857E+01 -1.13229144E-01  6.52542211E+00
  30   30   30     Te   52  --   3.36234246E+02  5.41001449E+01  8.84519073E-01  7.20952855E+00
  31   31   31     Te   52  --   2.74936188E+02  5.13049209E+01 -5.68253820E-02  6.85308226E+00
  32   32   32     Te   52  --   2.30051578E+02  5.11628030E+01 -4.40107789E-01  6.43477341E+00
  33   33   33     Te   52  --   3.10774950E+02  5.15819438E+01  6.64821006E-02  7.30030410E+00
  34   34   34     Te   52  --   3.04688210E+02  5.91079290E+01  1.38159291E-01  6.50736129E+00
  35   35   35     Te   52  --   2.73368127E+02  5.17344671E+01 -9.33235093E-02  6.86987641E+00
  36   36   36     Te   52  --   3.31311810E+02  8.57039813E+01  2.37946180E+00  6.61618426E+00
  37   37   37     Te   52  --   3.41273404E+02  5.13671604E+01 -1.24073437E-01  6.52677745E+00
  38   38   38     Te   52  --   3.64034859E+02  5.18244182E+01  2.58200951E-01  7.31071727E+00
  39   39   39     Ta   73  --   9.43865304E+01  7.03434856E+01  5.42445800E-01  1.13063458E+01
  40   40   40     Ta   73  --   1.05875380E+02  6.84888731E+01  9.38837608E-01  1.15911375E+01
  41   41   41     Ta   73  --   1.07146211E+02  7.38966309E+01  8.64057763E-01  1.16196163E+01
  42   42   42     Ta   73  --   1.04079047E+02  6.46190463E+01 -9.13219652E-01  1.16225127E+01
  43   43   43     Ta   73  --   1.06524007E+02  6.50104628E+01 -7.46345851E-01  1.15958493E+01
  44   44   44     Ta   73  --   1.07372129E+02  7.74526850E+01  4.10255324E+00  1.16233256E+01
------------------------------------------------------------------------------------------------
  Sum                            8.99579397E+03  1.84808865E+03 -5.13420417E-11  2.72000000E+02
```

The error bar is the root of the sum of the squares of the two changes in each element's mean. It covers the settings and the choice between these two functionals, and not the choice of how to divide space.

| Element | First run (e) | Lighter settings (e) | HSE06 (e) | ± |
| --- | --- | --- | --- | --- |
| Ta | +1.438 | +1.438 | +1.440 | 0.002 |
| Al | +2.049 | +2.047 | +2.025 | 0.021 |
| Te | -0.885 | -0.885 | -0.876 | 0.010 |
| N | -1.970 | -1.961 | -1.969 | 0.011 |

Hirshfeld's rule divides space otherwise. It shares the density at each point among the atoms in proportion to their free, neutral densities, and usually gives smaller charges. Here it was applied to the smooth valence density of the first run.

```
* Integrated atomic properties
# Integrable properties 1 to 4
# Id   cp   ncp   Name  Z   mult     Volume            Pop             Lap          electrons
  1    1    1      N    7   --   5.19750026E+01  7.32851562E+00 -1.78399457E+00  5.29274792E+00
  2    2    2      N    7   --   6.61326319E+01  7.48237488E+00 -2.34271663E+00  5.42236008E+00
  3    3    3      N    7   --   5.18091699E+01  7.31605506E+00 -1.79074821E+00  5.29223821E+00
  4    4    4      N    7   --   6.64463905E+01  7.49124524E+00 -2.32865818E+00  5.42633278E+00
  5    5    5      Al   13  --   1.73182206E+02  1.28362636E+01  1.46357117E+00  2.83329933E+00
  6    6    6      Al   13  --   1.60250090E+02  1.28439195E+01  1.43320020E+00  2.82876526E+00
  7    7    7      Al   13  --   1.55083962E+02  1.29530606E+01  1.86513774E+00  2.77320180E+00
  8    8    8      Al   13  --   1.60951618E+02  1.27319225E+01  1.76402712E+00  2.78102741E+00
  9    9    9      Al   13  --   1.44268717E+02  1.27608989E+01  1.82074113E+00  2.78331682E+00
  10   10   10     Al   13  --   1.64535116E+02  1.31490133E+01  1.48273845E+00  2.83133460E+00
  11   11   11     Al   13  --   1.60729629E+02  1.27484506E+01  1.37604250E+00  2.81251727E+00
  12   12   12     Al   13  --   1.56520496E+02  1.26650242E+01  1.84134102E+00  2.76966551E+00
  13   13   13     Al   13  --   1.56228093E+02  1.26416934E+01  1.79836907E+00  2.76224755E+00
  14   14   14     Al   13  --   1.56609421E+02  1.27805554E+01  1.83084837E+00  2.76375662E+00
  15   15   15     Te   52  --   2.38379183E+02  5.57541033E+01 -9.11144153E-01  6.15107689E+00
  16   16   16     Te   52  --   2.36935302E+02  5.05723690E+01 -8.50650110E-01  6.13864429E+00
  17   17   17     Te   52  --   2.96352274E+02  5.03743238E+01 -1.98190494E-01  6.05445179E+00
  18   18   18     Te   52  --   2.77234693E+02  5.03475631E+01 -7.85016643E-01  6.20210741E+00
  19   19   19     Te   52  --   2.20979080E+02  5.03567931E+01 -6.68186357E-01  6.05540566E+00
  20   20   20     Te   52  --   2.64293988E+02  5.18571282E+01 -4.11357136E-01  6.07043035E+00
  21   21   21     Te   52  --   2.34599906E+02  5.04314638E+01 -9.82849502E-01  6.09805103E+00
  22   22   22     Te   52  --   3.17638817E+02  5.02931288E+01 -5.78872545E-01  5.97817519E+00
  23   23   23     Te   52  --   2.08887646E+02  5.03856247E+01 -6.50619675E-01  6.06255982E+00
  24   24   24     Te   52  --   2.68870802E+02  5.02927970E+01 -2.90629374E-01  6.05240560E+00
  25   25   25     Te   52  --   2.40737019E+02  5.08584521E+01 -3.32716054E-01  5.90928257E+00
  26   26   26     Te   52  --   2.91362784E+02  5.23948469E+01 -9.73063201E-01  6.08707766E+00
  27   27   27     Te   52  --   2.54298411E+02  5.07211476E+01 -8.65118292E-01  6.14862732E+00
  28   28   28     Te   52  --   2.32115707E+02  5.12293647E+01 -8.57684621E-01  6.14275573E+00
  29   29   29     Te   52  --   2.96652609E+02  5.10235610E+01 -4.44182049E-01  6.04620419E+00
  30   30   30     Te   52  --   2.66625193E+02  5.11065313E+01 -7.89489322E-01  6.19454725E+00
  31   31   31     Te   52  --   2.32614345E+02  5.06422557E+01 -6.07337152E-01  6.08276861E+00
  32   32   32     Te   52  --   2.13733593E+02  5.88108935E+01 -2.91628069E-01  5.99718401E+00
  33   33   33     Te   52  --   2.40866749E+02  5.07173921E+01 -9.84084460E-01  6.08683246E+00
  34   34   34     Te   52  --   2.71307829E+02  5.19065808E+01 -4.63000399E-01  6.00711651E+00
  35   35   35     Te   52  --   2.30088664E+02  5.05539291E+01 -6.24444840E-01  6.08714678E+00
  36   36   36     Te   52  --   2.97398483E+02  5.03720939E+01 -3.97901029E-01  6.06890345E+00
  37   37   37     Te   52  --   2.99692290E+02  5.03952057E+01 -4.14090762E-01  6.07528736E+00
  38   38   38     Te   52  --   2.85116870E+02  5.04493235E+01 -9.82918837E-01  6.09182328E+00
  39   39   39     Ta   73  --   1.52521364E+02  6.86720900E+01  1.34007925E+00  1.26931676E+01
  40   40   40     Ta   73  --   1.61880979E+02  7.34857204E+01  1.09472446E+00  1.28032366E+01
  41   41   41     Ta   73  --   1.59711268E+02  7.12321373E+01  1.09088593E+00  1.28136942E+01
  42   42   42     Ta   73  --   1.59469909E+02  7.13441735E+01  1.20593860E+00  1.28151996E+01
  43   43   43     Ta   73  --   1.61423157E+02  7.06422419E+01  1.10206099E+00  1.28001508E+01
  44   44   44     Ta   73  --   1.59282512E+02  7.09835229E+01  1.09158666E+00  1.28128744E+01
------------------------------------------------------------------------------------------------
  Sum                            8.99579397E+03  1.81593575E+03  2.60005018E-09  2.72000000E+02
```

critic2 took 39.4 s, reading the grids included, with 16 threads (AMD EPYC).

| Element | Valence | Mean N | Hirshfeld charge (e) | Bader charge (e) |
| --- | --- | --- | --- | --- |
| Ta | 13 | 12.790 | +0.210 | +1.438 |
| Al | 3 | 2.794 | +0.206 | +2.049 |
| Te | 6 | 6.079 | -0.079 | -0.885 |
| N | 5 | 5.358 | -0.358 | -1.970 |

The nominal charges are oxidation states that were assumed with the composition, and not calculated, so they need not be this structure's. Against them the mean Bader charges are Ta +1.44 for +5 (29%), Al +2.05 for +3 (68%), Te -0.89 for -2 (44%) and N -1.97 for -3 (66%).

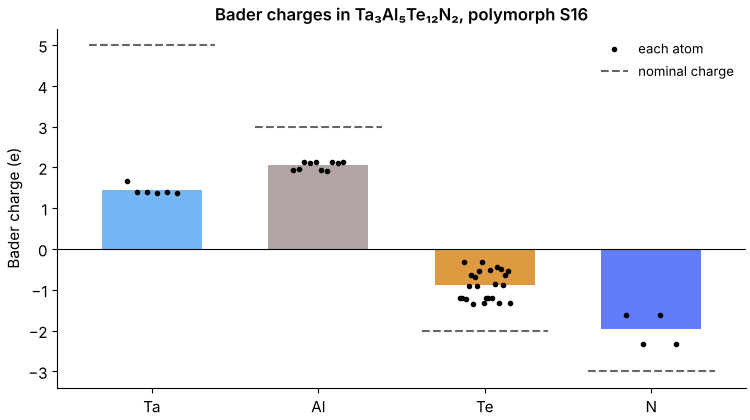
The Bader charge of each atom (dots) and each element's mean (bars), with the assumed nominal charges (dashed).

Neighbours are pairs with no third atom in the sphere that they span, and within 1.2 times either atom's nearest distance, with each distance scaled by the two covalent radii. A contact with under a fifth of the density of the densest one between the same elements is left out, as is one whose line dips twice. Along each pair's straight line the density of all electrons was interpolated, and its least value found. That lies close to the bond critical point of an unbent bond. It is low where closed shells touch, and higher where electrons are shared. Its place divides the distance into two radii.

| Pair | Distance (Å) | In the cell | Least density (e/Å³) | First radius (Å) | Second radius (Å) |
| --- | --- | --- | --- | --- | --- |
| Ta3–N1 | 1.995 | 1 | 0.919 | 1.06 | 0.94 |
| Ta2–N1 | 1.998 | 1 | 0.912 | 1.06 | 0.94 |
| Ta6–N3 | 2.002 | 1 | 0.901 | 1.06 | 0.94 |
| Ta5–N3 | 2.011 | 1 | 0.884 | 1.07 | 0.95 |
| Ta4–N3 | 2.108 | 1 | 0.683 | 1.10 | 1.01 |
| Ta4–N1 | 2.118 | 1 | 0.669 | 1.10 | 1.02 |
| Ta1–N3 | 2.164 | 1 | 0.619 | 1.13 | 1.04 |
| Ta1–N1 | 2.187 | 1 | 0.588 | 1.14 | 1.05 |
| Al10–N4 | 1.790 | 1 | 0.698 | 0.75 | 1.04 |
| Al4–N4 | 1.794 | 1 | 0.696 | 0.75 | 1.04 |
| Al9–N2 | 1.795 | 1 | 0.687 | 0.75 | 1.04 |
| Al5–N2 | 1.799 | 1 | 0.685 | 0.76 | 1.04 |
| Al8–N4 | 1.806 | 1 | 0.672 | 0.76 | 1.05 |
| Al3–N2 | 1.809 | 1 | 0.663 | 0.76 | 1.05 |
| Te20–Te8 | 2.780 | 1 | 0.439 | 1.39 | 1.39 |
| Te11–Te15 | 2.797 | 1 | 0.429 | 1.43 | 1.37 |
| Te11–Te23 | 2.861 | 1 | 0.389 | 1.46 | 1.40 |
| Te20–Te3 | 3.259 | 1 | 0.190 | 1.66 | 1.60 |
| Ta4–Te3 | 2.663 | 1 | 0.517 | 1.25 | 1.41 |
| Ta1–Te22 | 2.703 | 1 | 0.480 | 1.30 | 1.41 |
| Ta5–Te10 | 2.726 | 1 | 0.442 | 1.28 | 1.44 |
| Ta2–Te10 | 2.731 | 1 | 0.437 | 1.28 | 1.45 |
| Ta3–Te18 | 2.733 | 1 | 0.427 | 1.28 | 1.45 |
| Ta1–Te6 | 2.738 | 1 | 0.456 | 1.29 | 1.45 |
| Ta6–Te18 | 2.743 | 1 | 0.422 | 1.29 | 1.45 |
| Ta5–Te17 | 2.750 | 1 | 0.435 | 1.29 | 1.46 |
| Ta2–Te17 | 2.767 | 1 | 0.422 | 1.30 | 1.47 |
| Ta3–Te21 | 2.779 | 1 | 0.416 | 1.31 | 1.47 |
| Ta6–Te21 | 2.785 | 1 | 0.411 | 1.28 | 1.50 |
| Ta4–Te10 | 2.855 | 1 | 0.350 | 1.34 | 1.51 |
| Ta1–Te5 | 2.860 | 1 | 0.369 | 1.34 | 1.52 |
| Ta4–Te18 | 2.891 | 1 | 0.310 | 1.33 | 1.56 |
| Ta1–Te9 | 2.898 | 1 | 0.344 | 1.36 | 1.54 |
| Ta3–Te6 | 2.952 | 1 | 0.314 | 1.36 | 1.59 |
| Ta2–Te1 | 2.955 | 1 | 0.288 | 1.33 | 1.63 |
| Ta6–Te6 | 2.966 | 1 | 0.307 | 1.36 | 1.60 |
| Ta3–Te9 | 2.968 | 1 | 0.296 | 1.37 | 1.60 |
| Ta6–Te9 | 2.980 | 1 | 0.292 | 1.34 | 1.64 |
| Ta5–Te5 | 2.982 | 1 | 0.288 | 1.34 | 1.64 |
| Ta2–Te22 | 2.985 | 1 | 0.295 | 1.37 | 1.61 |
| Ta5–Te22 | 3.001 | 1 | 0.289 | 1.38 | 1.62 |
| Ta2–Te5 | 3.002 | 1 | 0.279 | 1.35 | 1.65 |
| Ta5–Te13 | 3.014 | 1 | 0.265 | 1.36 | 1.66 |
| Ta6–Te14 | 3.052 | 1 | 0.248 | 1.37 | 1.68 |
| Ta3–Te2 | 3.073 | 1 | 0.239 | 1.38 | 1.69 |
| Al6–Te4 | 2.532 | 1 | 0.394 | 0.89 | 1.65 |
| Al1–Te4 | 2.533 | 1 | 0.390 | 0.89 | 1.65 |
| Al6–Te16 | 2.536 | 1 | 0.392 | 0.89 | 1.65 |
| Al1–Te16 | 2.544 | 1 | 0.384 | 0.89 | 1.65 |
| Al2–Te2 | 2.569 | 1 | 0.372 | 0.87 | 1.70 |
| Al2–Te14 | 2.575 | 1 | 0.367 | 0.88 | 1.70 |
| Al2–Te7 | 2.580 | 1 | 0.366 | 0.88 | 1.70 |
| Al8–Te13 | 2.597 | 1 | 0.361 | 0.88 | 1.71 |
| Al8–Te1 | 2.599 | 1 | 0.341 | 0.88 | 1.72 |
| Al7–Te2 | 2.607 | 1 | 0.356 | 0.89 | 1.72 |
| Al5–Te19 | 2.619 | 1 | 0.343 | 0.89 | 1.73 |
| Al7–Te14 | 2.620 | 1 | 0.348 | 0.89 | 1.73 |
| Al3–Te1 | 2.623 | 1 | 0.328 | 0.89 | 1.73 |
| Al4–Te12 | 2.624 | 1 | 0.342 | 0.89 | 1.73 |
| Al5–Te7 | 2.624 | 1 | 0.338 | 0.89 | 1.73 |
| Al6–Te21 | 2.626 | 1 | 0.326 | 0.89 | 1.73 |
| Al10–Te23 | 2.626 | 1 | 0.353 | 0.89 | 1.73 |
| Al2–Te12 | 2.628 | 1 | 0.338 | 0.89 | 1.73 |
| Al3–Te13 | 2.628 | 1 | 0.335 | 0.89 | 1.73 |
| Al4–Te24 | 2.631 | 1 | 0.340 | 0.89 | 1.74 |
| Al6–Te17 | 2.632 | 1 | 0.320 | 0.92 | 1.71 |
| Al9–Te20 | 2.637 | 1 | 0.337 | 0.90 | 1.74 |
| Al3–Te15 | 2.646 | 1 | 0.330 | 0.90 | 1.75 |
| Al7–Te19 | 2.653 | 1 | 0.336 | 0.90 | 1.75 |
| Al1–Te9 | 2.654 | 1 | 0.324 | 0.90 | 1.75 |
| Al1–Te5 | 2.659 | 1 | 0.319 | 0.90 | 1.75 |
| Al7–Te24 | 2.680 | 1 | 0.318 | 0.91 | 1.77 |
| Al9–Te12 | 2.686 | 1 | 0.311 | 0.91 | 1.77 |
| Al9–Te24 | 2.688 | 1 | 0.308 | 0.91 | 1.77 |
| Al5–Te11 | 2.695 | 1 | 0.313 | 0.92 | 1.78 |
| Al10–Te7 | 2.704 | 1 | 0.298 | 0.92 | 1.78 |
| Al10–Te19 | 2.707 | 1 | 0.296 | 0.92 | 1.79 |
| Al4–Te8 | 2.712 | 1 | 0.294 | 0.92 | 1.79 |
| Al8–Te8 | 2.765 | 1 | 0.270 | 0.94 | 1.82 |
| Ta4–Ta6 | 2.860 | 1 | 0.368 | 1.43 | 1.43 |
| Ta3–Ta4 | 2.863 | 1 | 0.368 | 1.43 | 1.43 |
| Ta4–Ta5 | 2.881 | 1 | 0.353 | 1.44 | 1.44 |
| Ta2–Ta4 | 2.886 | 1 | 0.351 | 1.44 | 1.44 |
| Ta2–Ta5 | 3.192 | 1 | 0.274 | 1.60 | 1.60 |
| Ta3–Ta6 | 3.210 | 1 | 0.271 | 1.60 | 1.60 |

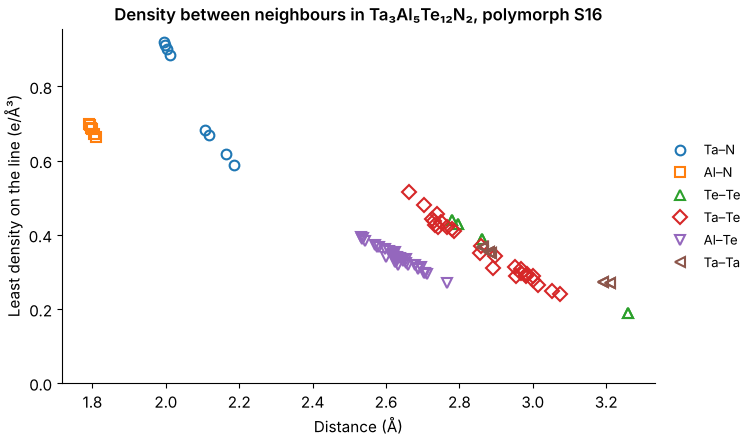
The least electron density on the straight line between each pair of neighbours, against their distance.

This is the density in e/Å³ along the densest contact of each pair of elements, against the share of the way from the first atom to the second.

| Share | Ta–N, 1.99 Å | Al–N, 1.79 Å | Te–Te, 2.78 Å | Ta–Te, 2.66 Å | Al–Te, 2.53 Å | Ta–Ta, 2.86 Å |
| --- | --- | --- | --- | --- | --- | --- |
| 0.15 | 93.4 | 25.8 | 22.6 | 26.8 | 8.57 | 19.9 |
| 0.20 | 27 | 10.8 | 7.82 | 8.87 | 2.33 | 7.04 |
| 0.25 | 11.2 | 4.29 | 2.59 | 3.91 | 0.774 | 3.01 |
| 0.30 | 5.88 | 1.81 | 1.13 | 1.81 | 0.439 | 1.35 |
| 0.35 | 3.22 | 0.951 | 0.696 | 0.944 | 0.394 | 0.707 |
| 0.40 | 1.85 | 0.714 | 0.532 | 0.622 | 0.417 | 0.47 |
| 0.45 | 1.2 | 0.721 | 0.46 | 0.524 | 0.46 | 0.388 |
| 0.50 | 0.946 | 0.845 | 0.439 | 0.526 | 0.517 | 0.368 |
| 0.55 | 0.937 | 1.05 | 0.457 | 0.583 | 0.6 | 0.387 |
| 0.60 | 1.1 | 1.36 | 0.526 | 0.695 | 0.735 | 0.467 |
| 0.65 | 1.42 | 1.75 | 0.688 | 0.907 | 1.01 | 0.701 |
| 0.70 | 1.89 | 2.27 | 1.12 | 1.45 | 1.75 | 1.34 |
| 0.75 | 2.54 | 2.89 | 2.59 | 3.27 | 4.18 | 3 |
| 0.80 | 3.32 | 3.61 | 7.82 | 9.48 | 11.7 | 7.04 |
| 0.85 | 4.44 | 5.15 | 22.5 | 25.2 | 28 | 19.9 |

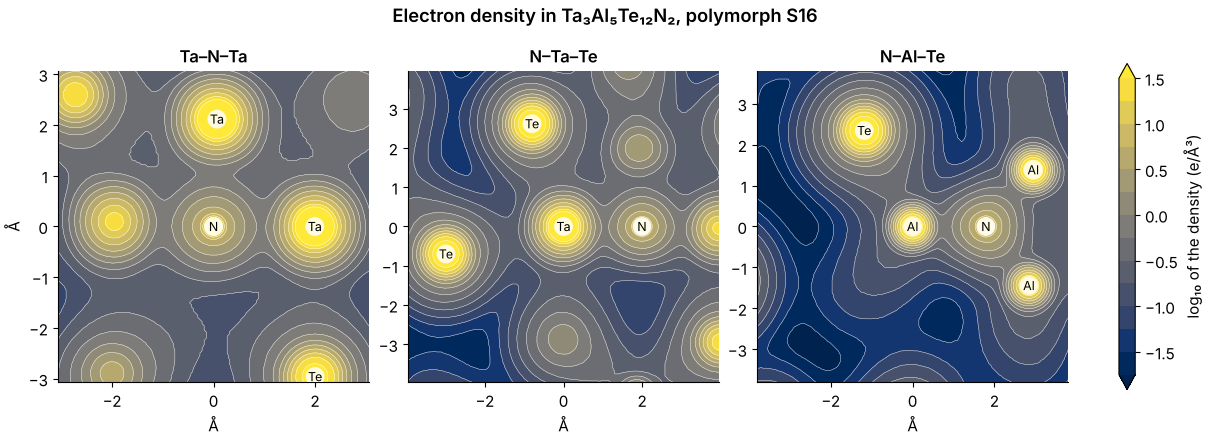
The density of all electrons in planes through Ta–N–Ta, N–Ta–Te and N–Al–Te, with contours a quarter of a decade apart. Atoms within 0.35 Å of a plane are labelled.

The electron localisation function, ELF, is near 1 where electrons pair, 0.5 in a uniform gas, and near 0 between closed shells. It was found from the smooth valence orbitals on a grid of 48×70×96 points, so it is only qualitative near a nucleus, and means nothing inside the cores. These are its values along the same lines.

| Share | Ta–N | Al–N | Te–Te | Ta–Te | Al–Te | Ta–Ta |
| --- | --- | --- | --- | --- | --- | --- |
| 0.25 | 0.84 | 0.31 | 0.67 | 0.74 | 0.73 | 0.71 |
| 0.30 | 0.80 | 0.52 | 0.72 | 0.53 | 0.85 | 0.47 |
| 0.35 | 0.66 | 0.68 | 0.75 | 0.33 | 0.89 | 0.29 |
| 0.40 | 0.45 | 0.78 | 0.77 | 0.30 | 0.91 | 0.27 |
| 0.45 | 0.28 | 0.84 | 0.77 | 0.44 | 0.91 | 0.35 |
| 0.50 | 0.26 | 0.87 | 0.76 | 0.65 | 0.90 | 0.40 |
| 0.55 | 0.41 | 0.88 | 0.76 | 0.78 | 0.89 | 0.34 |
| 0.60 | 0.63 | 0.89 | 0.75 | 0.83 | 0.87 | 0.26 |
| 0.65 | 0.79 | 0.88 | 0.73 | 0.83 | 0.84 | 0.28 |
| 0.70 | 0.84 | 0.85 | 0.69 | 0.81 | 0.79 | 0.47 |
| 0.75 | 0.82 | 0.78 | 0.65 | 0.76 | 0.72 | 0.72 |

| Pair | Mean ELF where the density is least |
| --- | --- |
| Ta–N | 0.29 |
| Al–N | 0.79 |
| Te–Te | 0.64 |
| Ta–Te | 0.41 |
| Al–Te | 0.88 |
| Ta–Ta | 0.44 |

Only the outer shell of Al counts in this ELF, which raises it beside that element even where a bond is ionic. A high value there doesn't show covalent bonding.

Its maxima above 0.6 that lie over 0.45 Å from every nucleus mark bonding pairs, lone pairs, or the closed outer shell of an anion or a cation. One this close to a heavy atom can lie inside its core. In a void with almost no density the function is unreliable. Those over 0.5 Å beyond the nearest atom's covalent radius aren't listed. This is the highest beside each site.

| Nearest site | ELF | Fractional position | Distance (Å) | Next nearest | Its distance (Å) |
| --- | --- | --- | --- | --- | --- |
| Te23 | 0.94 | 0.896 0.643 0.417 | 1.09 | Te11 | 3.06 |
| Te15 | 0.94 | 0.292 0.514 0.250 | 1.08 | Al3 | 3.17 |
| Te20 | 0.94 | 0.396 0.929 0.990 | 0.95 | Te17 | 2.94 |
| Te11 | 0.94 | 0.500 0.629 0.448 | 0.92 | Te9 | 3.06 |
| Te8 | 0.94 | 0.792 0.029 0.938 | 1.09 | Te20 | 3.26 |
| Te24 | 0.94 | 0.146 0.286 0.177 | 1.09 | Al4 | 3.28 |
| Te13 | 0.94 | 0.625 0.586 0.125 | 1.08 | Al3 | 3.03 |
| Te19 | 0.94 | 0.167 0.971 0.500 | 1.09 | Te18 | 3.14 |
| Te3 | 0.94 | 0.167 0.086 0.833 | 1.04 | Ta4 | 3.25 |
| Te14 | 0.93 | 0.417 0.414 0.417 | 1.09 | Al7 | 3.10 |
| Te2 | 0.93 | 0.958 0.414 0.406 | 1.10 | Te23 | 3.03 |
| Te10 | 0.93 | 0.292 0.329 0.031 | 1.09 | Te24 | 3.44 |
| Te12 | 0.93 | 0.604 0.314 0.198 | 1.11 | Al2 | 3.27 |
| Te21 | 0.93 | 0.208 0.600 0.521 | 1.06 | Al6 | 3.04 |
| Te7 | 0.93 | 0.729 0.986 0.510 | 1.09 | Te4 | 3.13 |
| Te18 | 0.93 | 0.271 0.114 0.615 | 1.01 | Te16 | 3.09 |
| Te17 | 0.93 | 0.271 0.814 0.885 | 1.01 | Te20 | 2.91 |
| Al10 | 0.93 | 0.875 0.786 0.333 | 1.11 | Te23 | 1.52 |
| Al8 | 0.92 | 0.708 0.757 0.094 | 1.11 | Te13 | 1.50 |
| Te6 | 0.92 | 0.750 0.157 0.708 | 1.08 | Ta1 | 3.34 |
| Te9 | 0.92 | 0.729 0.543 0.542 | 0.95 | Te11 | 3.10 |
| Te5 | 0.92 | 0.792 0.771 0.896 | 1.04 | Te8 | 2.99 |
| Te4 | 0.92 | 0.958 0.914 0.594 | 1.07 | Al1 | 3.01 |
| Te22 | 0.92 | 0.812 0.371 0.010 | 1.06 | Ta2 | 3.55 |
| Al5 | 0.92 | 0.312 0.929 0.385 | 1.20 | Te19 | 1.42 |
| Te16 | 0.92 | 0.521 0.971 0.688 | 1.02 | Al1 | 2.96 |
| Al4 | 0.92 | 0.979 0.114 0.188 | 1.03 | Te24 | 1.61 |
| Al9 | 0.91 | 0.417 0.029 0.104 | 1.19 | Te20 | 1.45 |
| Al2 | 0.91 | 0.812 0.271 0.417 | 1.22 | Te2 | 1.35 |
| Te1 | 0.91 | 0.042 0.629 0.104 | 1.05 | Al8 | 2.81 |
| Al3 | 0.91 | 0.458 0.714 0.125 | 1.24 | Te13 | 1.39 |
| Al7 | 0.91 | 0.292 0.243 0.406 | 1.10 | Te14 | 1.53 |
| Al6 | 0.91 | 0.354 0.829 0.677 | 1.12 | Te16 | 1.43 |
| Al1 | 0.90 | 0.854 0.814 0.677 | 1.12 | Te4 | 1.42 |
| N4 | 0.89 | 0.875 0.900 0.260 | 0.78 | Al10 | 1.01 |
| N2 | 0.88 | 0.417 0.957 0.208 | 0.71 | Al9 | 1.11 |
| Ta4 | 0.86 | 0.271 0.400 0.792 | 0.49 | N3 | 1.83 |
| Ta5 | 0.86 | 0.500 0.500 0.896 | 0.47 | N3 | 1.86 |
| Ta1 | 0.86 | 0.708 0.457 0.792 | 0.49 | N3 | 1.76 |
| Ta2 | 0.86 | 0.062 0.500 0.896 | 0.49 | N1 | 1.87 |
| Ta6 | 0.85 | 0.396 0.400 0.667 | 0.46 | N3 | 1.78 |
| Ta3 | 0.85 | 0.021 0.371 0.615 | 0.53 | N1 | 2.52 |
| N1 | 0.85 | 0.042 0.500 0.802 | 0.63 | Ta2 | 1.45 |
| N3 | 0.85 | 0.479 0.500 0.802 | 0.63 | Ta5 | 1.47 |

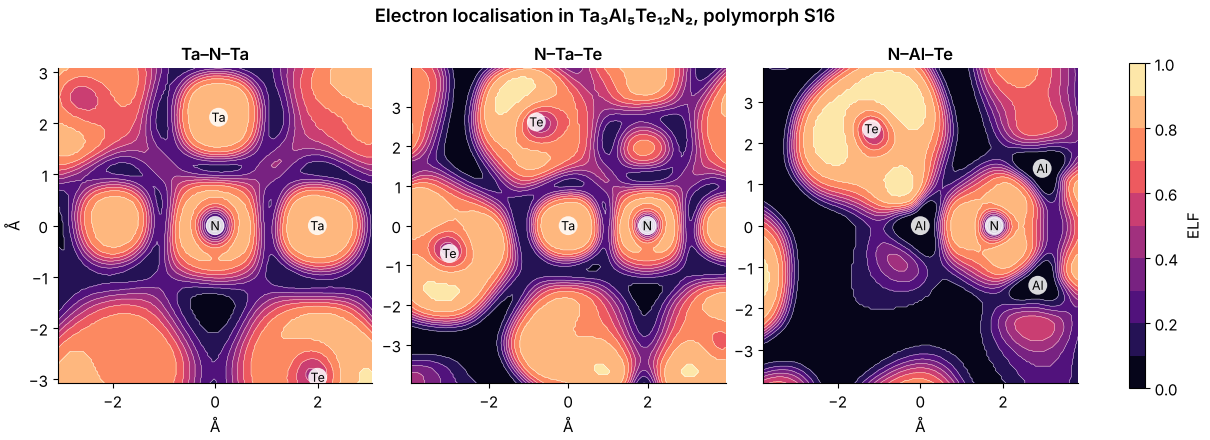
The electron localisation function of the valence electrons in planes through Ta–N–Ta, N–Ta–Te and N–Al–Te. Atoms within 0.35 Å of a plane are labelled, and values inside their cores mean nothing. Any specks or ragged edges where the density is low are numerical noise.

VASP averages an electron's electrostatic energy in the smooth density over a small sphere round each nucleus. Between atoms of one element, a lower energy tends to bind the core electrons more tightly. It isn't a core level, which also feels exchange and correlation, and the true shape of the atom's own shells inside its sphere. So calculated core levels can split by more or less. These are VASP's values in eV, with the atoms in order of atomic number.

```
 average (electrostatic) potential at core
       1-122.8727       2-120.8148       3-122.8959       4-120.6805       5 -79.0035
       6 -79.2493       7 -78.7439       8 -78.9133       9 -78.8464      10 -78.9619
      11 -79.4657      12 -78.8080      13 -78.9805      14 -78.7657      15 -94.1491
      16 -94.3060      17 -94.5309      18 -93.6405      19 -94.6955      20 -94.4198
      21 -94.3642      22 -95.0743      23 -94.7026      24 -94.5635      25 -95.3369
      26 -94.5457      27 -94.0758      28 -94.3431      29 -94.5395      30 -93.7090
      31 -94.4332      32 -94.9568      33 -94.4729      34 -94.8821      35 -94.4593
      36 -94.4830      37 -94.4255      38 -94.6138      39 -97.3247      40 -96.3678
      41 -96.3427      42 -95.9438      43 -96.3925      44 -96.3695
```

| Site | Energy at the core (eV) | Below the element's mean (eV) | Madelung potential of the Bader charges (V) | Of the nominal charges (V) |
| --- | --- | --- | --- | --- |
| Ta1 | -97.325 | +0.87 | -12.19 | -7.86 |
| Ta2 | -96.368 | -0.09 | -10.40 | -13.24 |
| Ta3 | -96.343 | -0.11 | -10.65 | -13.27 |
| Ta4 | -95.944 | -0.51 | -9.50 | -6.56 |
| Ta5 | -96.392 | -0.06 | -10.30 | -13.39 |
| Ta6 | -96.370 | -0.09 | -10.56 | -13.27 |
| Al1 | -79.004 | +0.03 | -14.98 | -18.51 |
| Al2 | -79.249 | +0.28 | -14.04 | -26.13 |
| Al3 | -78.744 | -0.23 | -17.13 | -34.81 |
| Al4 | -78.913 | -0.06 | -15.51 | -31.57 |
| Al5 | -78.846 | -0.13 | -16.03 | -34.87 |
| Al6 | -78.962 | -0.01 | -15.37 | -19.95 |
| Al7 | -79.466 | +0.49 | -12.91 | -25.35 |
| Al8 | -78.808 | -0.17 | -16.88 | -32.03 |
| Al9 | -78.981 | +0.01 | -15.59 | -32.52 |
| Al10 | -78.766 | -0.21 | -16.58 | -35.25 |
| Te1 | -94.149 | -0.34 | +11.44 | +17.48 |
| Te2 | -94.306 | -0.18 | +9.66 | +16.62 |
| Te3 | -94.531 | +0.04 | +0.49 | +14.54 |
| Te4 | -93.641 | -0.85 | +8.27 | +12.99 |
| Te5 | -94.695 | +0.21 | +9.51 | +34.24 |
| Te6 | -94.420 | -0.07 | +4.49 | +30.38 |
| Te7 | -94.364 | -0.12 | +13.40 | +12.59 |
| Te8 | -95.074 | +0.59 | +6.29 | +6.73 |
| Te9 | -94.703 | +0.21 | +8.17 | +30.63 |
| Te10 | -94.564 | +0.08 | +4.67 | +27.44 |
| Te11 | -95.337 | +0.85 | +1.02 | -3.58 |
| Te12 | -94.546 | +0.06 | +13.39 | +10.79 |
| Te13 | -94.076 | -0.41 | +11.12 | +16.02 |
| Te14 | -94.343 | -0.15 | +9.73 | +16.61 |
| Te15 | -94.540 | +0.05 | +2.99 | -3.24 |
| Te16 | -93.709 | -0.78 | +8.31 | +12.28 |
| Te17 | -94.433 | -0.06 | +8.73 | +31.48 |
| Te18 | -94.957 | +0.47 | +3.45 | +28.24 |
| Te19 | -94.473 | -0.02 | +13.18 | +11.83 |
| Te20 | -94.882 | +0.39 | +3.92 | +3.87 |
| Te21 | -94.459 | -0.03 | +7.42 | +27.70 |
| Te22 | -94.483 | -0.01 | +4.88 | +29.01 |
| Te23 | -94.425 | -0.06 | +2.98 | -3.19 |
| Te24 | -94.614 | +0.13 | +13.38 | +11.07 |
| N1 | -122.873 | +1.06 | +22.28 | +83.07 |
| N2 | -120.815 | -1.00 | +35.50 | +36.70 |
| N3 | -122.896 | +1.08 | +22.30 | +82.96 |
| N4 | -120.680 | -1.14 | +35.31 | +37.38 |

The Madelung potentials are Ewald sums over point charges at the other nuclei. A higher one binds electrons more tightly, but it leaves out the atom's own charge and the shapes of its neighbours, so it need not follow small shifts. Their energy, E = ½ Σ qV, is -9.53 eV per atom with the Bader charges and -30.87 with the nominal ones.

## Thermal expansion and heat capacity of polymorph S16

The phonons here are calculated in the learned interatomic potential that was used for the structure search.

A harmonic crystal doesn't expand. A real one does because its frequencies change with strain, so that straining it can lower the phonons' free energy at the cost of some elastic energy. Two routes are taken. The first expands to first order about the static structure, which gives every direction. The second finds the least of the free energy over several volumes, which also gives the bulk modulus against temperature, but it keeps the static shape of the cell at each volume. Neither includes the change of frequency that the phonons' own amplitudes bring.

### Polymorph S16

The structure (P1, 44 atoms) was taken from DFT and relaxed again in the learned potential, since phonons need a structure at rest in the forces that are used. Its volume went from 30.296 to 29.409 Å³ per atom, a change of −2.9%, and the furthest that an atom moved within the cell was 0.160 Å. The conventional cell is then a = 7.817, b = 11.080 and c = 15.076 Å, with α = 94.7°, β = 96.0° and γ = 90.3°.

The force constants come from moving each of the 44 atoms of the primitive cell by ±0.02 Å along three axes, in a supercell of 1452 atoms whose shortest repeat is 36.1 Å. On a mesh of 10×8×6 wave vectors, which avoids Γ, the frequencies reach 27.66 THz and average 5.92 THz. The lowest is 0.11 THz, so none is imaginary.

The mesh's modes are spread as follows, per atom of the crystal. Each mode is divided among the elements by their shares of its kinetic energy.

| Frequency (THz) | All | N | Al | Te | Ta |
| --- | --- | --- | --- | --- | --- |
| 0.00 to 0.92 | 0.1016 | 0.0008 | 0.0043 | 0.0820 | 0.0145 |
| 0.92 to 1.84 | 0.3835 | 0.0022 | 0.0187 | 0.3216 | 0.0410 |
| 1.84 to 2.77 | 0.4984 | 0.0040 | 0.0352 | 0.4016 | 0.0576 |
| 2.77 to 3.69 | 0.3791 | 0.0020 | 0.0184 | 0.3040 | 0.0547 |
| 3.69 to 4.61 | 0.3356 | 0.0013 | 0.0033 | 0.2565 | 0.0745 |
| 4.61 to 5.53 | 0.1922 | 0.0006 | 0.0011 | 0.1216 | 0.0690 |
| 5.53 to 6.45 | 0.1687 | 0.0119 | 0.0206 | 0.0555 | 0.0807 |
| 6.45 to 7.38 | 0.1000 | 0.0191 | 0.0434 | 0.0265 | 0.0110 |
| 7.38 to 8.30 | 0.1364 | 0.0166 | 0.0976 | 0.0218 | 0.0003 |
| 8.30 to 9.22 | 0.1056 | 0.0154 | 0.0767 | 0.0122 | 0.0012 |
| 9.22 to 10.14 | 0.1900 | 0.0321 | 0.1389 | 0.0171 | 0.0019 |
| 10.14 to 11.06 | 0.1454 | 0.0067 | 0.1260 | 0.0126 | 0.0001 |
| 11.06 to 11.99 | 0.0364 | 0.0018 | 0.0317 | 0.0029 | 0.0000 |
| 14.75 to 15.67 | 0.0227 | 0.0002 | 0.0223 | 0.0002 | 0.0000 |
| 15.67 to 16.60 | 0.0227 | 0.0001 | 0.0224 | 0.0002 | 0.0000 |
| 17.52 to 18.44 | 0.0091 | 0.0087 | 0.0000 | 0.0000 | 0.0004 |
| 18.44 to 19.36 | 0.0273 | 0.0266 | 0.0000 | 0.0000 | 0.0007 |
| 19.36 to 20.29 | 0.0091 | 0.0090 | 0.0000 | 0.0000 | 0.0001 |
| 20.29 to 21.21 | 0.0227 | 0.0221 | 0.0000 | 0.0000 | 0.0006 |
| 21.21 to 22.13 | 0.0227 | 0.0221 | 0.0000 | 0.0000 | 0.0006 |
| 23.97 to 24.90 | 0.0455 | 0.0338 | 0.0116 | 0.0000 | 0.0000 |
| 25.82 to 26.74 | 0.0227 | 0.0177 | 0.0050 | 0.0000 | 0.0000 |
| 26.74 to 27.66 | 0.0227 | 0.0181 | 0.0046 | 0.0000 | 0.0000 |

#### Heat capacity and entropy

With x = hν/kT, a mode adds k·x²eˣ/(eˣ − 1)² to the heat capacity, k[x/(eˣ − 1) − ln(1 − e⁻ˣ)] to the entropy, and hν/2 + kT ln(1 − e⁻ˣ) to the free energy. These are averaged over the mesh, and given per atom. The mean square frequency is 64.32 THz², which corresponds to a Debye temperature of (h/k)·√(5⟨ν²⟩/3) = 497 K.

| T (K) | Free energy (meV) | Energy (meV) | Entropy (k) | Cv (k) | Cv (J/(g K)) |
| --- | --- | --- | --- | --- | --- |
| 0 | 36.74 | 36.74 | 0.0000 | 0.0000 | 0.0000 |
| 30 | 36.47 | 37.32 | 0.3299 | 0.6114 | 0.0500 |
| 40 | 36.09 | 37.96 | 0.5436 | 0.8813 | 0.0721 |
| 50 | 35.53 | 38.83 | 0.7659 | 1.1132 | 0.0910 |
| 75 | 33.29 | 41.73 | 1.3067 | 1.5563 | 0.1273 |
| 100 | 29.93 | 45.44 | 1.7994 | 1.8666 | 0.1526 |
| 125 | 25.57 | 49.71 | 2.2412 | 2.0900 | 0.1709 |
| 150 | 20.31 | 54.40 | 2.6375 | 2.2542 | 0.1843 |
| 200 | 7.43 | 64.63 | 3.3188 | 2.4736 | 0.2023 |
| 250 | −8.13 | 75.60 | 3.8865 | 2.6100 | 0.2134 |
| 300 | −25.94 | 87.05 | 4.3709 | 2.7010 | 0.2209 |
| 350 | −45.70 | 98.84 | 4.7923 | 2.7646 | 0.2261 |
| 400 | −67.17 | 110.85 | 5.1647 | 2.8105 | 0.2298 |
| 450 | −90.15 | 123.04 | 5.4978 | 2.8447 | 0.2326 |
| 500 | −114.50 | 135.35 | 5.7989 | 2.8706 | 0.2347 |
| 600 | −166.81 | 160.26 | 6.3257 | 2.9067 | 0.2377 |
| 700 | −223.30 | 185.41 | 6.7756 | 2.9297 | 0.2396 |
| 800 | −283.42 | 210.73 | 7.1679 | 2.9453 | 0.2408 |
| 900 | −346.71 | 236.16 | 7.5155 | 2.9563 | 0.2417 |
| 1000 | −412.84 | 261.67 | 7.8274 | 2.9643 | 0.2424 |

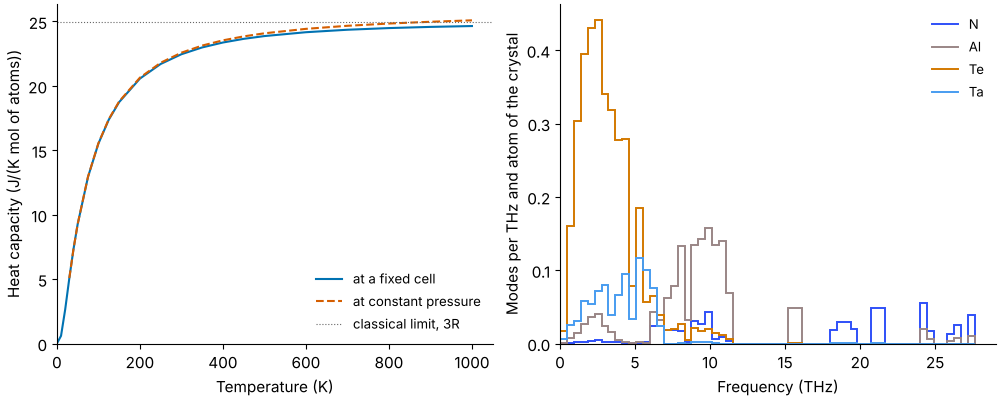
The lattice's heat capacity in S16 (left), and the density of the phonons from which it comes, divided among the elements by their shares of each mode's kinetic energy (right).

#### Stiffness

The cell was strained by ±0.6% in each of the six Voigt directions, with shears as engineering strains, and its atoms were relaxed each time. x, y and z are the Cartesian axes in which the conventional cell's unit vectors are a = (1.000, 0.002, 0.000), b = (−0.007, 1.000, 0.009), c = (−0.105, −0.091, 0.990). Stresses are in GPa, and positive in tension.

| Strain | xx | yy | zz | yz | xz | xy | Energy (meV/atom) | Largest shift (Å) |
| --- | --- | --- | --- | --- | --- | --- | --- | --- |
| +xx | 0.531 | 0.075 | 0.073 | 0.027 | 0.007 | 0.003 | 0.298 | 0.016 |
| −xx | −0.549 | −0.078 | −0.076 | −0.027 | −0.006 | −0.003 | 0.300 | 0.016 |
| +yy | 0.073 | 0.162 | 0.110 | 0.048 | 0.009 | 0.000 | 0.093 | 0.029 |
| −yy | −0.079 | −0.177 | −0.115 | −0.047 | −0.010 | 0.000 | 0.099 | 0.029 |
| +zz | 0.072 | 0.108 | 0.237 | 0.069 | 0.023 | −0.002 | 0.135 | 0.037 |
| −zz | −0.078 | −0.117 | −0.256 | −0.070 | −0.023 | 0.003 | 0.140 | 0.034 |
| +yz | 0.026 | 0.047 | 0.067 | 0.102 | 0.006 | 0.005 | 0.059 | 0.015 |
| −yz | −0.028 | −0.048 | −0.071 | −0.102 | −0.007 | −0.004 | 0.059 | 0.015 |
| +xz | 0.010 | 0.009 | 0.022 | 0.007 | 0.090 | 0.032 | 0.053 | 0.031 |
| −xz | −0.006 | −0.010 | −0.024 | −0.006 | −0.091 | −0.031 | 0.053 | 0.037 |
| +xy | 0.003 | −0.002 | −0.004 | 0.005 | 0.032 | 0.074 | 0.044 | 0.017 |
| −xy | −0.003 | −0.001 | 0.002 | −0.004 | −0.032 | −0.074 | 0.043 | 0.018 |

Each column of the stiffness is the difference between two such stresses over 0.012. So C₁₁ = (0.531 − (−0.549))/0.012 = 90.0 GPa. Making the matrix symmetric and giving it the relaxed structure's symmetry changes no entry by more than 0.2 GPa.

| C (GPa) | xx | yy | zz | yz | xz | xy |
| --- | --- | --- | --- | --- | --- | --- |
| xx | 90.0 | 12.7 | 12.4 | 4.5 | 1.2 | 0.5 |
| yy | 12.7 | 28.2 | 18.7 | 8.0 | 1.6 | 0.0 |
| zz | 12.4 | 18.7 | 41.1 | 11.5 | 3.9 | −0.4 |
| yz | 4.5 | 8.0 | 11.5 | 17.0 | 1.1 | 0.8 |
| xz | 1.2 | 1.6 | 3.9 | 1.1 | 15.0 | 5.3 |
| xy | 0.5 | 0.0 | −0.4 | 0.8 | 5.3 | 12.4 |

Its least eigenvalue is 7.9 GPa, so it resists every strain. Its inverse is the compliance S, and one over the sum of S's upper left nine entries is the static bulk modulus under even pressure, 19.0 GPa.

#### Grüneisen parameters

The force constants were calculated again in each of the twelve strained cells. A mode with eigenvector e and angular frequency ω then has γᵢ = −⟨e|∂D/∂εᵢ|e⟩/(2ω²) = −∂ln ω/∂εᵢ, where D is the dynamical matrix, and its volume parameter is the mean of γ along x, y and z. The optical modes at Γ are these. Modes within 0.005 THz share their mean. No separate long-range electric term is added to the phonons, so the splitting of longitudinal from transverse optical modes is missing at Γ and rough near it.

| Mode | THz | Mostly | γ xx | γ yy | γ zz | γ volume |
| --- | --- | --- | --- | --- | --- | --- |
| 4 | 0.69 | Te 91% | 2.26 | 1.86 | 4.41 | 2.84 |
| 5 | 0.80 | Te 83% | 0.00 | −0.79 | 1.47 | 0.22 |
| 6 | 0.86 | Te 80% | −0.02 | 0.44 | 0.97 | 0.46 |
| 7 | 0.92 | Te 91% | −1.19 | 0.01 | 1.09 | −0.03 |
| 8 | 1.00 | Te 93% | −1.31 | 0.96 | 0.81 | 0.16 |
| 9 | 1.06 | Te 85% | 1.07 | 1.30 | 3.57 | 1.98 |
| 10 | 1.20 | Te 89% | 2.46 | 1.15 | 1.80 | 1.80 |
| 11 | 1.22 | Te 90% | 0.43 | 0.29 | 0.64 | 0.45 |
| 12 | 1.39 | Te 91% | 0.56 | 0.93 | 2.24 | 1.24 |
| 13 | 1.43 | Te 82% | 1.38 | 1.04 | 1.75 | 1.39 |
| 14 | 1.47 | Te 86% | 0.09 | 0.56 | 0.71 | 0.45 |
| 15 | 1.56 | Te 81% | 0.57 | 1.42 | 0.75 | 0.91 |
| 16 | 1.60 | Te 87% | −0.66 | 0.54 | 1.49 | 0.46 |
| 17 | 1.62 | Te 79% | 0.99 | 1.45 | 1.61 | 1.35 |
| 18 | 1.65 | Te 82% | 0.81 | −0.04 | −0.02 | 0.25 |
| 19 | 1.66 | Te 90% | 0.81 | −0.04 | −0.02 | 0.25 |
| 20 | 1.69 | Te 72% | 0.07 | 0.83 | 0.66 | 0.52 |
| 21 | 1.76 | Te 86% | 0.15 | 0.88 | 1.32 | 0.78 |
| 22 | 1.79 | Te 85% | 1.23 | 0.36 | 0.91 | 0.83 |
| 23 | 1.84 | Te 88% | 0.50 | 0.54 | 0.84 | 0.62 |
| 24 | 1.87 | Te 88% | 0.57 | 0.33 | 0.69 | 0.53 |
| 25 | 1.91 | Te 77% | 0.73 | 0.77 | 0.81 | 0.77 |
| 26 | 1.97 | Te 80% | 0.69 | 0.26 | 0.56 | 0.50 |
| 27 | 2.00 | Te 78% | 0.01 | 0.57 | 0.65 | 0.41 |
| 28 | 2.08 | Te 81% | 0.04 | 0.34 | 0.72 | 0.37 |
| 29 | 2.11 | Te 88% | 0.49 | 0.55 | 1.00 | 0.68 |
| 30 | 2.15 | Te 81% | 0.30 | 0.61 | 0.49 | 0.47 |
| 31 | 2.16 | Te 85% | 0.54 | 0.72 | 1.07 | 0.77 |
| 32 | 2.26 | Te 78% | 0.63 | 0.39 | 0.45 | 0.49 |
| 33 | 2.29 | Te 84% | 0.92 | 0.70 | 0.60 | 0.74 |
| 34 | 2.34 | Te 76% | 0.68 | 0.05 | 0.29 | 0.34 |
| 35 | 2.40 | Te 81% | 0.74 | 0.35 | 0.55 | 0.55 |
| 36 | 2.43 | Te 87% | 0.27 | 0.39 | 0.39 | 0.35 |
| 37 | 2.44 | Te 78% | 0.79 | 0.36 | 0.83 | 0.66 |
| 38 | 2.47 | Te 80% | 0.72 | 0.78 | 0.80 | 0.76 |
| 39 | 2.51 | Te 80% | 0.62 | 0.62 | 0.59 | 0.61 |
| 40 | 2.55 | Te 84% | 0.65 | 0.57 | 0.48 | 0.57 |
| 41 | 2.58 | Te 78% | 0.75 | 0.58 | 0.48 | 0.60 |
| 42 | 2.70 | Te 74% | 0.89 | 0.53 | 0.20 | 0.54 |
| 43 | 2.74 | Te 80% | 0.56 | 0.62 | 0.17 | 0.45 |
| 44 | 2.77 | Te 74% | 1.22 | 0.31 | 0.24 | 0.59 |
| 45 | 2.79 | Te 85% | 0.78 | 0.38 | 0.54 | 0.57 |
| 46 | 2.82 | Te 67% | 1.59 | 0.31 | 0.26 | 0.72 |
| 47 | 2.83 | Te 63% | 1.93 | 0.26 | 0.10 | 0.76 |
| 48 | 2.87 | Te 79% | 1.41 | 0.37 | 0.47 | 0.75 |
| 49 | 2.92 | Te 79% | 1.00 | 0.56 | 0.44 | 0.67 |
| 50 | 2.94 | Te 56% | 2.13 | 0.33 | 0.21 | 0.89 |
| 51 | 3.07 | Te 86% | 1.61 | 0.06 | 0.16 | 0.61 |
| 52 | 3.09 | Te 86% | 0.49 | 0.03 | 0.31 | 0.28 |
| 53 | 3.27 | Te 92% | 1.47 | 0.20 | 0.09 | 0.59 |
| 54 | 3.33 | Te 82% | 1.28 | 0.44 | 0.47 | 0.73 |
| 55 | 3.39 | Te 89% | 0.80 | 0.54 | 0.72 | 0.69 |
| 56 | 3.43 | Te 75% | 1.06 | 0.53 | 0.78 | 0.79 |
| 57 | 3.50 | Te 91% | 1.47 | 0.30 | 0.37 | 0.71 |
| 58 | 3.57 | Te 90% | 0.59 | 0.37 | 0.30 | 0.42 |
| 59 | 3.63 | Te 90% | 0.60 | 0.40 | 0.40 | 0.47 |
| 60 | 3.71 | Te 77% | 0.84 | 0.24 | 0.43 | 0.50 |
| 61 | 3.76 | Te 62% | 0.74 | 0.21 | 0.39 | 0.45 |
| 62 | 3.81 | Te 74% | 0.73 | 0.17 | 0.48 | 0.46 |
| 63 | 3.87 | Te 74% | 0.54 | −0.02 | 0.81 | 0.44 |
| 64 | 3.94 | Te 81% | 0.62 | 0.25 | 0.61 | 0.49 |
| 65 | 3.99 | Te 68% | 1.50 | 0.26 | 0.49 | 0.75 |
| 66 | 4.03 | Te 84% | 0.52 | 0.41 | 0.35 | 0.43 |
| 67 | 4.13 | Te 82% | 0.48 | 0.25 | 0.68 | 0.47 |
| 68 | 4.18 | Te 96% | −1.19 | 0.32 | −0.08 | −0.32 |
| 69 | 4.20 | Te 80% | 0.33 | 0.45 | 0.35 | 0.38 |
| 70 | 4.29 | Te 83% | 0.86 | 0.46 | 0.45 | 0.59 |
| 71 | 4.35 | Te 74% | 1.03 | 0.51 | 0.89 | 0.81 |
| 72 | 4.43 | Te 52% | 0.87 | 0.05 | 0.18 | 0.36 |
| 73 | 4.46 | Te 82% | 0.67 | 0.45 | 0.54 | 0.55 |
| 74 | 4.60 | Ta 60% | 0.93 | 0.08 | 0.13 | 0.38 |
| 75 | 4.61 | Te 92% | 0.38 | 0.31 | 0.36 | 0.35 |
| 76 | 4.75 | Te 90% | 0.23 | 0.32 | 0.62 | 0.39 |
| 77 | 4.96 | Te 63% | 0.42 | 0.41 | 0.41 | 0.41 |
| 78 | 5.15 | Te 66% | 0.18 | 0.19 | 0.33 | 0.23 |
| 79 | 5.17 | Te 98% | 0.17 | 0.32 | −0.29 | 0.07 |
| 80 | 5.27 | Ta 69% | 1.02 | 0.20 | 0.16 | 0.46 |
| 81 | 5.33 | Ta 59% | 0.01 | 0.36 | 0.29 | 0.22 |
| 82 | 5.36 | Ta 68% | 1.29 | 0.52 | 0.38 | 0.73 |
| 83 | 5.51 | Te 93% | 0.25 | 0.03 | 0.10 | 0.13 |
| 84 | 5.56 | Ta 64% | 0.13 | 0.10 | 0.26 | 0.16 |
| 85 | 5.61 | Te 65% | 0.82 | 0.23 | 0.37 | 0.47 |
| 86 | 5.94 | Ta 91% | −0.47 | 0.26 | 0.52 | 0.10 |
| 87 | 6.07 | Ta 51% | 0.15 | 0.11 | 0.22 | 0.16 |
| 88 | 6.20 | Al 42% | 0.31 | 0.14 | −0.04 | 0.14 |
| 89 | 6.29 | Te 36% | 0.32 | 0.30 | 0.28 | 0.30 |
| 90 | 6.33 | N 42% | 0.05 | 0.27 | 0.14 | 0.15 |
| 91 | 6.35 | Ta 48% | 0.28 | 0.20 | −0.01 | 0.16 |
| 92 | 6.60 | Te 52% | 0.48 | 0.16 | 0.15 | 0.26 |
| 93 | 6.86 | Al 52% | 0.78 | 0.23 | 0.26 | 0.43 |
| 94 | 7.13 | Al 68% | 0.28 | 0.14 | 0.28 | 0.24 |
| 95 | 7.28 | Al 65% | 0.18 | 0.13 | 0.32 | 0.21 |
| 96 | 7.57 | Al 67% | 0.61 | 0.18 | 0.24 | 0.34 |
| 97 | 7.74 | Al 66% | 1.25 | 0.29 | 0.29 | 0.61 |
| 98 | 7.76 | Al 72% | 0.46 | 0.24 | 0.29 | 0.33 |
| 99 | 8.15 | Al 81% | 0.36 | 1.15 | 0.54 | 0.68 |
| 100 | 8.20 | Al 66% | 0.51 | 0.20 | 0.39 | 0.36 |
| 101 | 8.28 | Al 71% | 1.20 | 0.35 | 0.47 | 0.67 |
| 102 | 8.52 | Al 82% | 0.63 | 0.26 | 0.51 | 0.47 |
| 103 | 8.96 | Al 84% | 0.70 | 0.52 | 0.47 | 0.56 |
| 104 | 9.05 | Al 80% | 0.62 | 0.40 | 0.48 | 0.50 |
| 105 | 9.09 | Al 78% | 1.01 | 0.77 | 0.44 | 0.74 |
| 106 | 9.12 | N 78% | 2.61 | −0.19 | −0.28 | 0.72 |
| 107 | 9.27 | Al 85% | 0.85 | 0.36 | 0.40 | 0.54 |
| 108 | 9.36 | Al 87% | 0.59 | 0.31 | 0.32 | 0.40 |
| 109 | 9.51 | Al 87% | 0.73 | 0.30 | 0.35 | 0.46 |
| 110 | 9.72 | Al 86% | 0.63 | 0.22 | 0.40 | 0.41 |
| 111 | 9.80 | Al 51% | 1.36 | 0.11 | 0.01 | 0.49 |
| 112 | 9.94 | Al 83% | 0.61 | 0.31 | −0.06 | 0.29 |
| 113 | 9.98 | Al 47% | 1.35 | 0.08 | 0.02 | 0.48 |
| 114 | 10.06 | Al 82% | 1.23 | 0.27 | 0.44 | 0.65 |
| 115 | 10.21 | Al 87% | 0.61 | 0.19 | 0.18 | 0.33 |
| 116 | 10.42 | Al 89% | 0.70 | 0.41 | 0.43 | 0.52 |
| 117 | 10.56 | Al 89% | 0.68 | 0.45 | 0.45 | 0.53 |
| 118 | 10.82 | Al 87% | 0.42 | 0.19 | 0.22 | 0.28 |
| 119 | 10.96 | Al 91% | 0.66 | 0.05 | −0.03 | 0.23 |
| 120 | 11.09 | Al 77% | 0.58 | 0.16 | 0.10 | 0.28 |
| 121 | 11.14 | Al 90% | 0.78 | 0.23 | 0.26 | 0.42 |
| 122 | 11.29 | Al 91% | 0.80 | 0.24 | 0.28 | 0.44 |
| 123 | 15.52 | Al 98% | 0.23 | 0.18 | 0.24 | 0.22 |
| 124 | 16.09 | Al 99% | 0.32 | 0.16 | 0.19 | 0.22 |
| 125 | 18.39 | N 96% | 1.55 | 0.10 | 0.12 | 0.59 |
| 126 | 19.39 | N 99% | 1.59 | 0.06 | 0.10 | 0.59 |
| 127 | 20.86 | N 97% | −0.12 | 0.22 | 0.57 | 0.23 |
| 128 | 21.46 | N 97% | −0.10 | 0.25 | 0.59 | 0.25 |
| 129 | 23.99 | N 74% | 0.21 | 0.17 | 0.24 | 0.21 |
| 130 | 24.53 | N 74% | 0.11 | 0.05 | 0.04 | 0.06 |
| 131 | 26.34 | N 78% | 0.12 | 0.26 | 0.46 | 0.28 |
| 132 | 27.61 | N 79% | 0.09 | 0.25 | 0.27 | 0.21 |

Over the whole mesh, with the branches numbered by frequency at each wave vector:

| Branch | Range (THz) | Mean γ | Its standard deviation | Heat capacity at 300 K (k) | Mostly |
| --- | --- | --- | --- | --- | --- |
| 1 | 0.11 to 0.71 | 2.44 | 0.91 | 0.999 | Te 78% |
| 2 | 0.15 to 0.84 | 1.37 | 0.73 | 0.999 | Te 80% |
| 3 | 0.27 to 0.91 | 1.25 | 1.12 | 0.999 | Te 83% |
| 4 | 0.64 to 1.01 | 0.92 | 0.72 | 0.998 | Te 83% |
| 5 | 0.73 to 1.07 | 0.73 | 0.51 | 0.998 | Te 82% |
| 6 | 0.84 to 1.14 | 0.78 | 0.42 | 0.998 | Te 85% |
| 7 | 0.93 to 1.18 | 0.84 | 0.50 | 0.998 | Te 88% |
| 8 | 0.98 to 1.23 | 1.32 | 0.53 | 0.997 | Te 89% |
| 9 | 1.01 to 1.29 | 1.39 | 0.47 | 0.997 | Te 86% |
| 10 | 1.12 to 1.33 | 1.29 | 0.31 | 0.997 | Te 85% |
| 11 | 1.22 to 1.39 | 1.06 | 0.30 | 0.996 | Te 87% |
| 12 | 1.28 to 1.44 | 1.17 | 0.26 | 0.996 | Te 87% |
| 13 | 1.34 to 1.49 | 1.20 | 0.35 | 0.996 | Te 85% |
| 14 | 1.47 to 1.55 | 0.74 | 0.21 | 0.995 | Te 85% |
| 15 | 1.52 to 1.60 | 0.65 | 0.20 | 0.995 | Te 84% |
| 16 | 1.57 to 1.64 | 0.67 | 0.26 | 0.995 | Te 82% |
| 17 | 1.58 to 1.68 | 0.72 | 0.24 | 0.994 | Te 79% |
| 18 | 1.60 to 1.73 | 0.62 | 0.17 | 0.994 | Te 79% |
| 19 | 1.66 to 1.78 | 0.75 | 0.22 | 0.994 | Te 80% |
| 20 | 1.68 to 1.83 | 0.75 | 0.22 | 0.993 | Te 79% |
| 21 | 1.73 to 1.87 | 0.90 | 0.30 | 0.993 | Te 81% |
| 22 | 1.79 to 1.91 | 0.71 | 0.18 | 0.993 | Te 82% |
| 23 | 1.84 to 2.00 | 0.67 | 0.15 | 0.992 | Te 80% |
| 24 | 1.87 to 2.03 | 0.61 | 0.12 | 0.992 | Te 82% |
| 25 | 1.89 to 2.07 | 0.67 | 0.14 | 0.992 | Te 82% |
| 26 | 1.96 to 2.11 | 0.56 | 0.12 | 0.991 | Te 83% |
| 27 | 1.99 to 2.16 | 0.56 | 0.12 | 0.991 | Te 83% |
| 28 | 2.04 to 2.20 | 0.59 | 0.13 | 0.990 | Te 83% |
| 29 | 2.07 to 2.24 | 0.59 | 0.13 | 0.990 | Te 83% |
| 30 | 2.11 to 2.26 | 0.54 | 0.13 | 0.990 | Te 83% |
| 31 | 2.13 to 2.35 | 0.50 | 0.14 | 0.989 | Te 82% |
| 32 | 2.23 to 2.38 | 0.59 | 0.10 | 0.989 | Te 82% |
| 33 | 2.27 to 2.41 | 0.57 | 0.09 | 0.989 | Te 80% |
| 34 | 2.31 to 2.44 | 0.52 | 0.10 | 0.988 | Te 78% |
| 35 | 2.36 to 2.47 | 0.52 | 0.09 | 0.988 | Te 79% |
| 36 | 2.38 to 2.51 | 0.52 | 0.10 | 0.987 | Te 79% |
| 37 | 2.41 to 2.55 | 0.52 | 0.08 | 0.987 | Te 80% |
| 38 | 2.44 to 2.57 | 0.58 | 0.10 | 0.987 | Te 80% |
| 39 | 2.48 to 2.63 | 0.58 | 0.10 | 0.986 | Te 83% |
| 40 | 2.54 to 2.66 | 0.51 | 0.13 | 0.986 | Te 78% |
| 41 | 2.58 to 2.70 | 0.51 | 0.12 | 0.985 | Te 77% |
| 42 | 2.63 to 2.73 | 0.52 | 0.13 | 0.985 | Te 80% |
| 43 | 2.67 to 2.78 | 0.58 | 0.12 | 0.984 | Te 77% |
| 44 | 2.74 to 2.83 | 0.61 | 0.10 | 0.984 | Te 77% |
| 45 | 2.78 to 2.88 | 0.52 | 0.13 | 0.983 | Te 78% |
| 46 | 2.80 to 2.89 | 0.57 | 0.13 | 0.983 | Te 75% |
| 47 | 2.84 to 2.91 | 0.70 | 0.24 | 0.983 | Te 69% |
| 48 | 2.86 to 2.94 | 0.72 | 0.22 | 0.982 | Te 71% |
| 49 | 2.90 to 3.01 | 0.65 | 0.12 | 0.982 | Te 79% |
| 50 | 2.95 to 3.11 | 0.59 | 0.17 | 0.981 | Te 73% |
| 51 | 3.05 to 3.17 | 0.51 | 0.10 | 0.980 | Te 81% |
| 52 | 3.08 to 3.21 | 0.56 | 0.10 | 0.979 | Te 83% |
| 53 | 3.20 to 3.30 | 0.65 | 0.07 | 0.978 | Te 80% |
| 54 | 3.28 to 3.37 | 0.60 | 0.07 | 0.977 | Te 86% |
| 55 | 3.35 to 3.41 | 0.63 | 0.09 | 0.976 | Te 85% |
| 56 | 3.38 to 3.44 | 0.68 | 0.11 | 0.976 | Te 84% |
| 57 | 3.43 to 3.52 | 0.59 | 0.08 | 0.975 | Te 86% |
| 58 | 3.46 to 3.57 | 0.57 | 0.10 | 0.974 | Te 87% |
| 59 | 3.49 to 3.64 | 0.54 | 0.09 | 0.973 | Te 85% |
| 60 | 3.53 to 3.70 | 0.54 | 0.08 | 0.973 | Te 84% |
| 61 | 3.69 to 3.77 | 0.59 | 0.06 | 0.971 | Te 79% |
| 62 | 3.77 to 3.84 | 0.39 | 0.08 | 0.970 | Te 70% |
| 63 | 3.81 to 3.91 | 0.39 | 0.09 | 0.969 | Te 64% |
| 64 | 3.88 to 3.96 | 0.51 | 0.09 | 0.968 | Te 83% |
| 65 | 3.94 to 4.01 | 0.51 | 0.06 | 0.967 | Te 90% |
| 66 | 4.00 to 4.09 | 0.52 | 0.08 | 0.966 | Te 84% |
| 67 | 4.07 to 4.18 | 0.57 | 0.07 | 0.965 | Te 83% |
| 68 | 4.12 to 4.22 | 0.39 | 0.41 | 0.964 | Te 84% |
| 69 | 4.20 to 4.32 | 0.16 | 0.36 | 0.962 | Te 86% |
| 70 | 4.25 to 4.36 | 0.25 | 0.33 | 0.961 | Te 84% |
| 71 | 4.32 to 4.38 | 0.56 | 0.26 | 0.960 | Te 67% |
| 72 | 4.40 to 4.42 | 0.47 | 0.13 | 0.959 | Te 66% |
| 73 | 4.43 to 4.47 | 0.49 | 0.06 | 0.959 | Te 67% |
| 74 | 4.46 to 4.59 | 0.44 | 0.15 | 0.958 | Te 62% |
| 75 | 4.53 to 4.62 | 0.40 | 0.02 | 0.956 | Te 78% |
| 76 | 4.63 to 4.77 | 0.37 | 0.05 | 0.954 | Te 84% |
| 77 | 4.94 to 5.02 | 0.47 | 0.04 | 0.949 | Te 53% |
| 78 | 5.14 to 5.16 | 0.11 | 0.10 | 0.945 | Te 83% |
| 79 | 5.17 to 5.26 | 0.21 | 0.11 | 0.944 | Te 66% |
| 80 | 5.27 to 5.38 | 0.39 | 0.06 | 0.942 | Ta 55% |
| 81 | 5.28 to 5.42 | 0.38 | 0.09 | 0.941 | Ta 59% |
| 82 | 5.36 to 5.46 | 0.56 | 0.17 | 0.940 | Ta 61% |
| 83 | 5.51 to 5.52 | 0.14 | 0.01 | 0.938 | Te 95% |
| 84 | 5.53 to 5.56 | 0.18 | 0.05 | 0.937 | Ta 58% |
| 85 | 5.61 to 5.67 | 0.37 | 0.09 | 0.935 | Ta 57% |
| 86 | 5.80 to 5.94 | 0.17 | 0.06 | 0.930 | Ta 77% |
| 87 | 5.91 to 6.08 | 0.14 | 0.02 | 0.927 | Ta 50% |
| 88 | 6.18 to 6.23 | 0.26 | 0.15 | 0.922 | Al 49% |
| 89 | 6.21 to 6.30 | 0.44 | 0.16 | 0.921 | Te 38% |
| 90 | 6.32 to 6.42 | 0.12 | 0.07 | 0.918 | Ta 57% |
| 91 | 6.34 to 6.55 | 0.09 | 0.05 | 0.916 | N 43% |
| 92 | 6.57 to 6.60 | 0.25 | 0.01 | 0.912 | Te 50% |
| 93 | 6.82 to 6.87 | 0.41 | 0.02 | 0.906 | Al 52% |
| 94 | 7.12 to 7.14 | 0.22 | 0.01 | 0.899 | Al 66% |
| 95 | 7.27 to 7.29 | 0.21 | 0.01 | 0.894 | Al 60% |
| 96 | 7.52 to 7.60 | 0.54 | 0.10 | 0.886 | Al 65% |
| 97 | 7.74 to 7.76 | 0.42 | 0.06 | 0.881 | Al 65% |
| 98 | 7.76 to 7.99 | 0.32 | 0.05 | 0.877 | Al 75% |
| 99 | 8.06 to 8.16 | 0.71 | 0.04 | 0.871 | Al 78% |
| 100 | 8.08 to 8.20 | 0.59 | 0.15 | 0.870 | Al 74% |
| 101 | 8.20 to 8.28 | 0.51 | 0.12 | 0.867 | Al 72% |
| 102 | 8.53 to 8.78 | 0.45 | 0.01 | 0.854 | Al 81% |
| 103 | 8.95 to 9.05 | 0.66 | 0.07 | 0.844 | Al 75% |
| 104 | 8.99 to 9.11 | 0.62 | 0.06 | 0.842 | Al 65% |
| 105 | 9.05 to 9.16 | 0.55 | 0.13 | 0.841 | Al 76% |
| 106 | 9.10 to 9.30 | 0.63 | 0.05 | 0.838 | Al 58% |
| 107 | 9.25 to 9.35 | 0.54 | 0.05 | 0.834 | Al 76% |
| 108 | 9.33 to 9.52 | 0.42 | 0.03 | 0.830 | Al 85% |
| 109 | 9.51 to 9.57 | 0.45 | 0.03 | 0.827 | Al 85% |
| 110 | 9.61 to 9.74 | 0.46 | 0.08 | 0.822 | Al 66% |
| 111 | 9.70 to 9.83 | 0.49 | 0.09 | 0.819 | Al 47% |
| 112 | 9.76 to 9.98 | 0.39 | 0.05 | 0.815 | Al 82% |
| 113 | 9.98 to 10.03 | 0.46 | 0.04 | 0.812 | Al 72% |
| 114 | 10.06 to 10.14 | 0.46 | 0.10 | 0.808 | Al 80% |
| 115 | 10.14 to 10.41 | 0.39 | 0.04 | 0.802 | Al 85% |
| 116 | 10.34 to 10.47 | 0.47 | 0.05 | 0.798 | Al 87% |
| 117 | 10.52 to 10.60 | 0.51 | 0.03 | 0.792 | Al 87% |
| 118 | 10.57 to 10.82 | 0.30 | 0.07 | 0.787 | Al 87% |
| 119 | 10.63 to 10.96 | 0.28 | 0.05 | 0.784 | Al 89% |
| 120 | 10.77 to 11.09 | 0.30 | 0.03 | 0.780 | Al 83% |
| 121 | 10.89 to 11.20 | 0.43 | 0.02 | 0.777 | Al 88% |
| 122 | 11.08 to 11.32 | 0.40 | 0.03 | 0.771 | Al 88% |
| 123 | 15.52 to 15.67 | 0.22 | 0.00 | 0.610 | Al 98% |
| 124 | 15.88 to 16.09 | 0.22 | 0.00 | 0.596 | Al 98% |
| 125 | 18.39 to 18.51 | 0.60 | 0.01 | 0.507 | N 97% |
| 126 | 19.32 to 19.39 | 0.60 | 0.00 | 0.475 | N 98% |
| 127 | 20.86 to 20.89 | 0.21 | 0.01 | 0.425 | N 97% |
| 128 | 21.42 to 21.46 | 0.25 | 0.01 | 0.407 | N 97% |
| 129 | 23.99 to 24.01 | 0.22 | 0.02 | 0.331 | N 74% |
| 130 | 24.33 to 24.60 | 0.05 | 0.01 | 0.319 | N 75% |
| 131 | 26.25 to 26.43 | 0.29 | 0.00 | 0.271 | N 78% |
| 132 | 27.49 to 27.66 | 0.21 | 0.00 | 0.243 | N 80% |

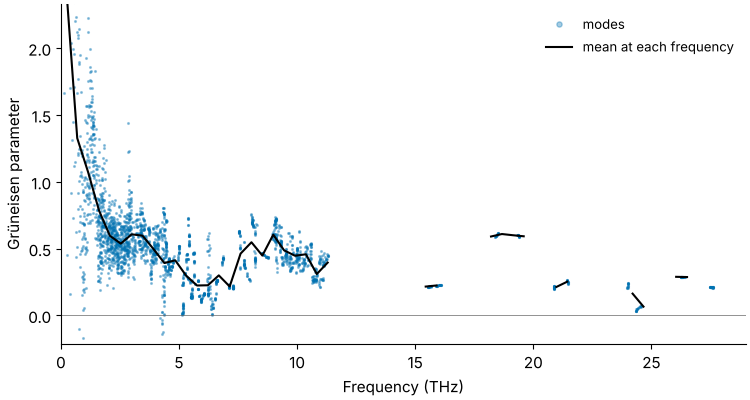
The volume Grüneisen parameters of 2,500 modes of S16 picked at random from the mesh, of which 28 lie outside the plot. A positive one softens as the crystal swells. Modes with a negative one hold 0.9% of the heat capacity at 300 K.

#### Expansion to first order

Warming at a fixed cell builds up a thermal pressure, positive in compression, whose slope with temperature is Σ c·γᵢ/V over the modes, where c is a mode's heat capacity. Letting the cell yield turns that into α = S·Σ c·γ/V. At 300 K, Cv = 2.7010 k per atom and V = 29.409 Å³ per atom, so Cv/V = 1.2680 MPa/K.

| Direction | γ, weighted by heat capacity | Thermal pressure's slope (MPa/K) | α (10⁻⁶/K) |
| --- | --- | --- | --- |
| xx | 0.737 | 0.935 | 7.76 |
| yy | 0.420 | 0.533 | 10.45 |
| zz | 0.539 | 0.684 | 14.42 |
| yz | 0.017 | 0.022 | −14.91 |
| xz | −0.041 | −0.052 | −7.61 |
| xy | −0.048 | −0.060 | −0.46 |

The first three add up to a volume coefficient of 32.6×10⁻⁶/K, and the shears are engineering strains. The tensor's principal values are 3.2, 8.6, 20.8×10⁻⁶/K. Zero-point motion alone swells the static cell by 0.29% in volume. The heat capacity at constant pressure adds T·V·α·C·α, which is 0.0146 k per atom at 300 K.

| T (K) | γ = αBV/Cv | α along a (10⁻⁶/K) | along b | along c | α volume | Volume over the static one (%) | Cp (J/(K mol of atoms)) |
| --- | --- | --- | --- | --- | --- | --- | --- |
| 30 | 0.999 | 1.58 | 4.89 | 10.46 | 15.11 | 0.306 | 5.087 |
| 40 | 0.853 | 2.40 | 5.89 | 12.29 | 18.59 | 0.323 | 7.333 |
| 50 | 0.765 | 3.10 | 6.61 | 13.41 | 21.07 | 0.343 | 9.265 |
| 75 | 0.648 | 4.38 | 7.81 | 14.83 | 24.95 | 0.401 | 12.957 |
| 100 | 0.591 | 5.28 | 8.58 | 15.45 | 27.26 | 0.467 | 15.548 |
| 125 | 0.557 | 5.94 | 9.10 | 15.77 | 28.81 | 0.537 | 17.416 |
| 150 | 0.536 | 6.44 | 9.47 | 15.97 | 29.90 | 0.611 | 18.793 |
| 200 | 0.511 | 7.11 | 9.92 | 16.20 | 31.29 | 0.764 | 20.640 |
| 250 | 0.497 | 7.51 | 10.17 | 16.34 | 32.11 | 0.922 | 21.798 |
| 300 | 0.489 | 7.76 | 10.32 | 16.44 | 32.64 | 1.084 | 22.579 |
| 350 | 0.483 | 7.93 | 10.42 | 16.52 | 33.00 | 1.249 | 23.131 |
| 400 | 0.478 | 8.05 | 10.49 | 16.57 | 33.25 | 1.414 | 23.536 |
| 450 | 0.475 | 8.14 | 10.54 | 16.61 | 33.44 | 1.581 | 23.843 |
| 500 | 0.473 | 8.20 | 10.58 | 16.64 | 33.57 | 1.749 | 24.082 |
| 600 | 0.470 | 8.29 | 10.63 | 16.69 | 33.77 | 2.085 | 24.428 |
| 700 | 0.468 | 8.34 | 10.66 | 16.72 | 33.89 | 2.424 | 24.666 |
| 800 | 0.466 | 8.38 | 10.69 | 16.74 | 33.97 | 2.763 | 24.841 |
| 900 | 0.465 | 8.40 | 10.70 | 16.76 | 34.02 | 3.103 | 24.978 |
| 1000 | 0.465 | 8.42 | 10.71 | 16.77 | 34.07 | 3.443 | 25.090 |

Under 30 K the mesh is too coarse for the few modes that count.

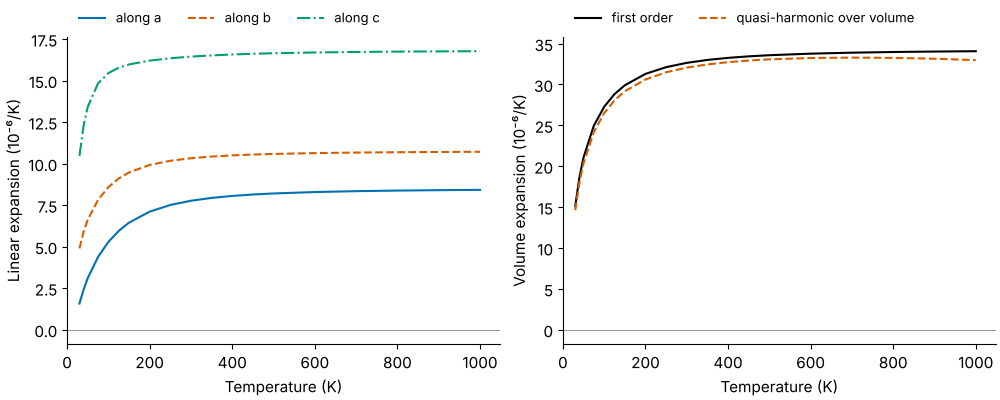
The coefficients of thermal expansion of S16, along the conventional cell's axes to first order (left) and of its volume (right). The quasi-harmonic curve ends where its least free energy leaves the volumes in the fit, or at 1,000 K.

#### The quasi-harmonic approximation over volume

At each of these volumes the cell's shape and the atoms were relaxed in the static potential, and the phonons were calculated again. Energies are in meV per atom, the static one being measured from the static minimum.

| Change (%) | Volume (Å³/atom) | Static energy | Static pressure (GPa) | Lowest mode (THz) | Mean (THz) | Phonons' free energy at 0 K | 300 K | 600 K | 900 K | In the fit |
| --- | --- | --- | --- | --- | --- | --- | --- | --- | --- | --- |
| −3.5 | 28.380 | 2.48 | 0.830 | 0.13 | 5.987 | 37.14 | −24.60 | −164.24 | −342.90 | yes |
| −2.0 | 28.821 | 0.76 | 0.432 | 0.12 | 5.957 | 36.96 | −25.19 | −165.36 | −344.57 | yes |
| −1.0 | 29.115 | 0.18 | 0.203 | 0.12 | 5.939 | 36.85 | −25.55 | −166.05 | −345.58 | yes |
| 0.0 | 29.409 | 0.00 | 0.000 | 0.11 | 5.923 | 36.74 | −25.94 | −166.80 | −346.71 | yes |
| 1.0 | 29.704 | 0.17 | −0.177 | 0.11 | 5.907 | 36.65 | −26.32 | −167.53 | −347.80 | yes |
| 2.0 | 29.998 | 0.64 | −0.331 | 0.11 | 5.894 | 36.56 | −26.66 | −168.19 | −348.78 | yes |
| 3.5 | 30.439 | 1.82 | −0.519 | 0.10 | 5.876 | 36.45 | −27.14 | −169.11 | −350.14 | yes |
| 5.0 | 30.880 | 3.45 | −0.662 | 0.09 | 5.861 | 36.36 | −27.58 | −169.97 | −351.42 | yes |
| 7.0 | 31.468 | 6.15 | −0.796 | 0.09 | 5.848 | 36.28 | −28.02 | −170.81 | −352.67 | yes |
| 9.5 | 32.203 | 10.05 | −0.892 | 0.07 | 5.835 | 36.20 | −28.49 | −171.72 | −354.02 | yes |

The static energy is fitted by a third-order Birch–Murnaghan curve, which gives the calculated pressures within 0.01 GPa, and the phonons' free energy by a parabola, which misses it at 300 K by at most 0.044 meV per atom. Their sum F is least at the equilibrium volume. There B = V·∂²F/∂V², α = (∂s/∂V)/B with s the entropy, and Cp = Cv + T·V·B·α².

| T (K) | Volume (Å³/atom) | B (GPa) | α volume (10⁻⁶/K) | The same to first order | Cp (J/(K mol of atoms)) |
| --- | --- | --- | --- | --- | --- |
| 0 | 29.4907 | 18.7 | 0.0 | 0.0 | 0.000 |
| 50 | 29.5079 | 18.6 | 20.4 | 21.1 | 9.275 |
| 75 | 29.5242 | 18.5 | 24.2 | 24.9 | 12.965 |
| 100 | 29.5433 | 18.4 | 26.5 | 27.3 | 15.553 |
| 125 | 29.5634 | 18.3 | 28.1 | 28.8 | 17.420 |
| 150 | 29.5844 | 18.2 | 29.2 | 29.9 | 18.794 |
| 200 | 29.6284 | 18.0 | 30.6 | 31.3 | 20.636 |
| 250 | 29.6752 | 17.8 | 31.5 | 32.1 | 21.789 |
| 300 | 29.7220 | 17.6 | 32.1 | 32.6 | 22.563 |
| 350 | 29.7698 | 17.4 | 32.4 | 33.0 | 23.109 |
| 400 | 29.8186 | 17.2 | 32.7 | 33.3 | 23.508 |
| 450 | 29.8673 | 17.0 | 32.9 | 33.4 | 23.808 |
| 500 | 29.9170 | 16.8 | 33.1 | 33.6 | 24.040 |
| 600 | 30.0164 | 16.5 | 33.2 | 33.8 | 24.370 |
| 700 | 30.1158 | 16.2 | 33.3 | 33.9 | 24.591 |
| 800 | 30.2162 | 15.8 | 33.2 | 34.0 | 24.748 |
| 900 | 30.3175 | 15.5 | 33.1 | 34.0 | 24.864 |
| 1000 | 30.4179 | 15.3 | 33.0 | 34.1 | 24.953 |

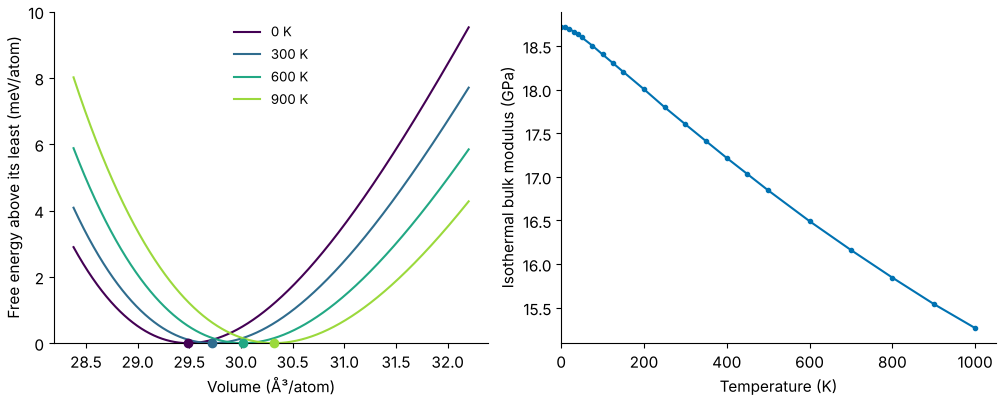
The fitted quasi-harmonic free energy of S16 against volume, each curve measured from its own lowest value, with a dot on each minimum that lies inside the range (left). The bulk modulus is the curvature at the minimum (right).

#### Error bars

The first-order calculation was repeated with a supercell of 616 atoms, a mesh of 8×6×4 and strains of ±1.0%. Its lowest mode is 0.15 THz. At 300 K the two runs give the following.

| Run | α along a (10⁻⁶/K) | along b | along c | α volume | γ = αBV/Cv | Static B (GPa) | Cp (J/(K mol of atoms)) | Entropy (J/(K mol of atoms)) |
| --- | --- | --- | --- | --- | --- | --- | --- | --- |
| Main | 7.76 | 10.32 | 16.44 | 32.64 | 0.49 | 18.98 | 22.58 | 36.34 |
| Repeated | 7.04 | 7.77 | 19.23 | 31.94 | 0.48 | 19.02 | 22.58 | 36.34 |

The fit over volume was repeated without an outer volume.

| Fit | B (GPa) | α volume (10⁻⁶/K) |
| --- | --- | --- |
| All volumes | 17.60 | 32.06 |
| Without the smallest | 17.70 | 32.69 |
| Without the largest | 17.50 | 32.27 |

| Value | Source | Arithmetic | Change |
| --- | --- | --- | --- |
| Volume expansion, first order (10⁻⁶/K) | supercell, mesh and strain | 31.94 − 32.64 | −0.70 |
| Volume expansion, first order (10⁻⁶/K) | the two theories | 32.06 − 32.64 | −0.58 |
| Volume expansion, quasi-harmonic over volume (10⁻⁶/K) | the two theories | 32.64 − 32.06 | 0.58 |
| Volume expansion, quasi-harmonic over volume (10⁻⁶/K) | the fit's range | 32.69 − 32.06 | 0.63 |
| Grüneisen parameter, αBV/Cv | supercell, mesh and strain | 0.48 − 0.49 | −0.01 |
| Grüneisen parameter, αBV/Cv | the two theories | −0.58 × 0.0150, which is BV/Cv in 10⁶ K | −0.01 |
| Cp (J/(K mol of atoms)) | supercell, mesh and strain | 22.58 − 22.58 | 0.00 |
| Cp (J/(K mol of atoms)) | the expansion's bar | 2 × 0.91/32.64 × 0.12, which is Cp − Cv | 0.01 |
| Vibrational entropy (J/(K mol of atoms)) | supercell, mesh and strain | 36.34 − 36.34 | 0.00 |
| Static bulk modulus (GPa) | supercell, mesh and strain | 19.02 − 18.98 | 0.04 |
| Bulk modulus, quasi-harmonic over volume (GPa) | the fit's range | 17.50 − 17.60 | −0.10 |

A value's bar is the root of the sum of the squares of its changes, and at least one in the last place that is printed.

### The polymorph's values

| At 300 K | Value | Error bar | The bar covers |
| --- | --- | --- | --- |
| Volume expansion, first order (10⁻⁶/K) | 32.6 | ±0.9 | supercell, mesh and strain; the two theories |
| Volume expansion, quasi-harmonic over volume (10⁻⁶/K) | 32.1 | ±0.9 | the two theories; the fit's range |
| Grüneisen parameter, αBV/Cv | 0.49 | ±0.01 | supercell, mesh and strain; the two theories |
| Cp (J/(K mol of atoms)) | 22.58 | ±0.01 | supercell, mesh and strain; the expansion's bar |
| Vibrational entropy (J/(K mol of atoms)) | 36.34 | ±0.01 | supercell, mesh and strain |
| Static bulk modulus (GPa) | 19.0 | ±0.1 | supercell, mesh and strain |
| Bulk modulus, quasi-harmonic over volume (GPa) | 17.6 | ±0.1 | the fit's range |
| Cp (J/(g K)) | 0.222 | ±0.001 | supercell, mesh and strain; the expansion's bar |
| Debye temperature of the hot limit, from the mean square frequency (K) | 497 | not calculated | nothing |

The linear expansion of S16 at 300 K, to first order and in 10⁻⁶/K, is:

| Run | Along a | Along b | Along c | Least principal value | Middle | Greatest |
| --- | --- | --- | --- | --- | --- | --- |
| Main | 7.8 | 10.3 | 16.4 | 3.2 | 8.6 | 20.8 |
| Repeated with other settings | 7.0 | 7.8 | 19.2 | 1.6 | 8.1 | 22.2 |

No bar covers anharmonicity beyond the quasi-harmonic level or the functional's error. No separate long-range electric term is added to the phonons, so the splitting of longitudinal from transverse optical modes is missing at Γ and rough near it. Values above room temperature assume that the phase survives.

## Powder patterns and thermal motion of polymorph S16

DFT here is VASP in r²SCAN+rVV10.

The phonons here are calculated in the learned interatomic potential that was used for the structure search.

A powder pattern is how a laboratory would recognise the phase. The lines' places follow from the cell by Bragg's law, λ = 2d sin θ, and their strengths from the structure factor F = Σ f·exp(−2π² g·U·g)·exp(2πi g·r), summed over the atoms. Here g is the reciprocal vector of length 1/d, r an atom's place, U its tensor of mean square displacements, and f its scattering strength. For X-rays f starts at the atomic number and falls with sin θ/λ, and for neutrons it's a fixed length, which doesn't grow with the atomic number. Both come from standard tables for neutral, natural atoms. The wavelength is set to λ = 1.5406 Å (copper Kα₁) throughout.

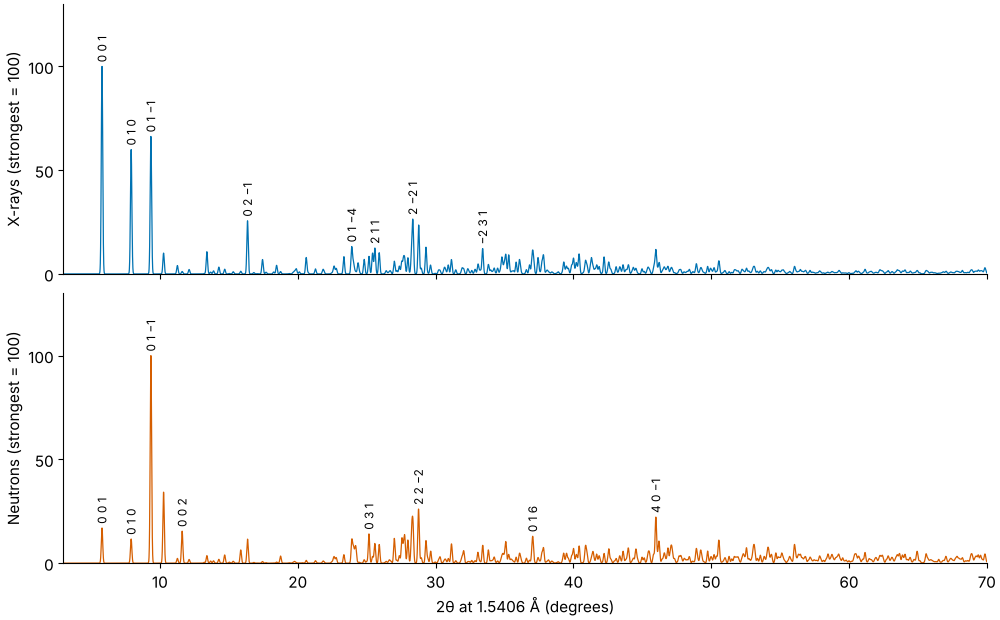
The calculated powder pattern of S16, for X-rays (top) and neutrons (bottom). Lines are given a full width of 0.12°, and some strong peaks are labelled, in the conventional cell of S16, by the reflection that adds the most at their top.

### Polymorph S16

DFT's static cell, in P1, has a = 7.868, b = 11.178 and c = 15.306 Å, with α = 95.3°, β = 95.9° and γ = 90.3°. The thermal strain comes from the learned potential's phonons in twelve strained cells. To first order it is the elastic compliance times Σ E·γ/V, where E is a mode's energy with its zero-point part, γ its Grüneisen tensor and V the volume. At 300 K that gives 0.28%, 0.34% and 0.52% along a, b and c. The cell then has a = 7.890, b = 11.216 and c = 15.386 Å, with α = 95.6°, β = 96.0° and γ = 90.3°, which is 1.1% larger in volume. The fractional coordinates are left as DFT's.

#### Thermal motion

An atom of mass m has U = Σ E·e·e*/(m·ω²), averaged over the mesh's wave vectors and summed over the branches, where E is a mode's energy with its zero-point part and e the atom's part of its eigenvector. These come from the learned potential's harmonic phonons, on a mesh of 10×8×6. A finite mesh misses a little of the longest waves' motion. At 300 K the distinct sites have the following, in Å², with B = 8π²U for the mean.

| Element and Wyckoff letter | x | y | z | Least U | Middle | Greatest | Mean U | B |
| --- | --- | --- | --- | --- | --- | --- | --- | --- |
| N a | 0.0359 | 0.4554 | 0.7740 | 0.0063 | 0.0075 | 0.0173 | 0.0104 | 0.82 |
| N a | 0.4009 | 0.9040 | 0.2283 | 0.0106 | 0.0150 | 0.0166 | 0.0141 | 1.11 |
| N a | 0.4833 | 0.4544 | 0.7751 | 0.0063 | 0.0076 | 0.0172 | 0.0104 | 0.82 |
| N a | 0.8635 | 0.9190 | 0.2122 | 0.0102 | 0.0163 | 0.0177 | 0.0147 | 1.16 |
| Al a | 0.7426 | 0.7586 | 0.6903 | 0.0107 | 0.0125 | 0.0176 | 0.0136 | 1.07 |
| Al a | 0.6834 | 0.2125 | 0.3913 | 0.0099 | 0.0111 | 0.0213 | 0.0141 | 1.11 |
| Al a | 0.3451 | 0.7601 | 0.1676 | 0.0097 | 0.0120 | 0.0202 | 0.0140 | 1.10 |
| Al a | 0.8647 | 0.0676 | 0.1769 | 0.0116 | 0.0125 | 0.0170 | 0.0137 | 1.08 |
| Al a | 0.4299 | 0.8962 | 0.3457 | 0.0112 | 0.0119 | 0.0158 | 0.0130 | 1.02 |
| Al a | 0.2437 | 0.7709 | 0.6884 | 0.0114 | 0.0148 | 0.0183 | 0.0148 | 1.17 |
| Al a | 0.1749 | 0.1914 | 0.3810 | 0.0108 | 0.0111 | 0.0218 | 0.0146 | 1.15 |
| Al a | 0.8156 | 0.8226 | 0.1111 | 0.0099 | 0.0123 | 0.0231 | 0.0151 | 1.19 |
| Al a | 0.4008 | 0.0449 | 0.1808 | 0.0117 | 0.0132 | 0.0162 | 0.0137 | 1.08 |
| Al a | 0.8901 | 0.8822 | 0.3241 | 0.0122 | 0.0140 | 0.0153 | 0.0138 | 1.09 |
| Te a | 0.0694 | 0.6940 | 0.0623 | 0.0076 | 0.0091 | 0.0694 | 0.0287 | 2.27 |
| Te a | 0.9543 | 0.3381 | 0.4466 | 0.0083 | 0.0098 | 0.0176 | 0.0119 | 0.94 |
| Te a | 0.2833 | 0.1275 | 0.8272 | 0.0125 | 0.0154 | 0.0369 | 0.0216 | 1.71 |
| Te a | 0.9815 | 0.8983 | 0.6621 | 0.0098 | 0.0138 | 0.0460 | 0.0232 | 1.83 |
| Te a | 0.7735 | 0.6930 | 0.8537 | 0.0088 | 0.0106 | 0.0140 | 0.0111 | 0.88 |
| Te a | 0.7374 | 0.2359 | 0.6722 | 0.0090 | 0.0096 | 0.0181 | 0.0122 | 0.96 |
| Te a | 0.6977 | 0.9980 | 0.4408 | 0.0106 | 0.0123 | 0.0180 | 0.0136 | 1.08 |
| Te a | 0.7683 | 0.0073 | 0.0031 | 0.0121 | 0.0237 | 0.0301 | 0.0220 | 1.74 |
| Te a | 0.7270 | 0.5413 | 0.6035 | 0.0080 | 0.0110 | 0.0117 | 0.0102 | 0.81 |
| Te a | 0.2985 | 0.3986 | 0.9869 | 0.0095 | 0.0113 | 0.0156 | 0.0121 | 0.96 |
| Te a | 0.5098 | 0.6829 | 0.4069 | 0.0128 | 0.0170 | 0.0266 | 0.0188 | 1.49 |
| Te a | 0.6330 | 0.2241 | 0.2199 | 0.0116 | 0.0124 | 0.0186 | 0.0142 | 1.12 |
| Te a | 0.5834 | 0.6536 | 0.0818 | 0.0084 | 0.0107 | 0.0275 | 0.0155 | 1.23 |
| Te a | 0.4323 | 0.3318 | 0.4489 | 0.0084 | 0.0094 | 0.0186 | 0.0121 | 0.96 |
| Te a | 0.2527 | 0.6033 | 0.2738 | 0.0143 | 0.0215 | 0.0311 | 0.0223 | 1.76 |
| Te a | 0.4927 | 0.8927 | 0.6488 | 0.0099 | 0.0141 | 0.0351 | 0.0197 | 1.55 |
| Te a | 0.2815 | 0.7302 | 0.8559 | 0.0110 | 0.0126 | 0.0168 | 0.0135 | 1.06 |
| Te a | 0.2303 | 0.1935 | 0.6410 | 0.0076 | 0.0100 | 0.0126 | 0.0101 | 0.79 |
| Te a | 0.1696 | 0.9695 | 0.4291 | 0.0100 | 0.0121 | 0.0197 | 0.0139 | 1.10 |
| Te a | 0.4163 | 0.0111 | 0.0090 | 0.0098 | 0.0259 | 0.0276 | 0.0211 | 1.67 |
| Te a | 0.2205 | 0.5693 | 0.5849 | 0.0097 | 0.0107 | 0.0154 | 0.0119 | 0.94 |
| Te a | 0.7952 | 0.3941 | 0.9444 | 0.0108 | 0.0110 | 0.0187 | 0.0135 | 1.07 |
| Te a | 0.8435 | 0.6559 | 0.3499 | 0.0133 | 0.0255 | 0.0335 | 0.0241 | 1.90 |
| Te a | 0.1463 | 0.1997 | 0.2057 | 0.0107 | 0.0154 | 0.0173 | 0.0145 | 1.14 |
| Ta a | 0.7583 | 0.4501 | 0.7755 | 0.0069 | 0.0085 | 0.0147 | 0.0100 | 0.79 |
| Ta a | 0.0807 | 0.5420 | 0.8945 | 0.0065 | 0.0070 | 0.0141 | 0.0092 | 0.73 |
| Ta a | 0.0291 | 0.3920 | 0.6475 | 0.0062 | 0.0069 | 0.0110 | 0.0081 | 0.64 |
| Ta a | 0.2637 | 0.3588 | 0.7989 | 0.0059 | 0.0069 | 0.0114 | 0.0081 | 0.64 |
| Ta a | 0.4868 | 0.5406 | 0.8966 | 0.0062 | 0.0074 | 0.0134 | 0.0090 | 0.71 |
| Ta a | 0.4372 | 0.3932 | 0.6476 | 0.0063 | 0.0069 | 0.0115 | 0.0082 | 0.65 |

| T (K) | Mean U of N | Mean U of Al | Mean U of Te | Mean U of Ta |
| --- | --- | --- | --- | --- |
| 0 | 0.0034 | 0.0029 | 0.0018 | 0.0010 |
| 100 | 0.0056 | 0.0057 | 0.0057 | 0.0031 |
| 200 | 0.0089 | 0.0097 | 0.0110 | 0.0059 |
| 300 | 0.0124 | 0.0140 | 0.0163 | 0.0088 |
| 400 | 0.0160 | 0.0184 | 0.0217 | 0.0116 |
| 600 | 0.0235 | 0.0273 | 0.0325 | 0.0174 |
| 900 | 0.0349 | 0.0408 | 0.0487 | 0.0261 |

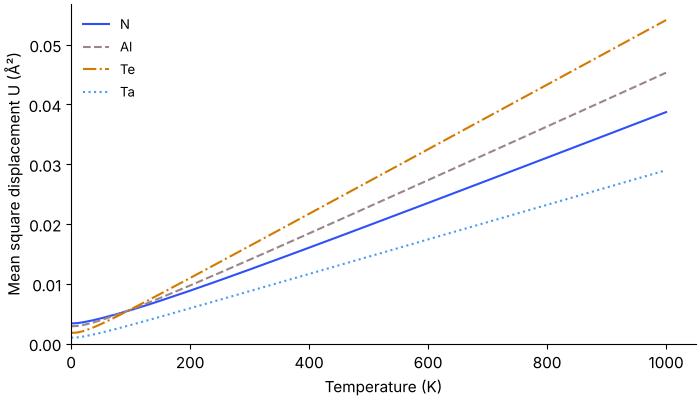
The harmonic mean square displacement along one direction in S16, averaged over directions and over each element's atoms. What remains at 0 K is zero-point motion.

#### The strongest X-ray line, worked through

For 0 0 1, d = 15.2267 Å, so 2θ = 5.80° and sin θ/λ = 0.0328 per Å. Each element's sum is over its atoms in the calculated cell of 44, and holds their phases and thermal factors.

| Element | f (electrons) | Sum, real part | Imaginary part |
| --- | --- | --- | --- |
| N | 6.90 | 0.678 | −0.014 |
| Al | 12.75 | −1.141 | 4.483 |
| Te | 51.52 | −1.288 | −0.634 |
| Ta | 72.43 | 0.846 | −4.757 |

Adding f times each sum gives |F| = 320.5 electrons. The line's strength is |F|² times the number of equivalent reflections, 2, times the Lorentz and polarisation factor (1 + cos²2θ)/(sin²θ·cos θ) = 778.5. Neutrons have the same form without the factor 1 + cos²2θ.

#### Lines

From 2θ = 3.1° to 70°, 349 distinct reflections reach 1% of the strongest for X-rays or for neutrons. These are the 150 strongest. Reflections that overlap are listed apart.

| h k l | d (Å) | 2θ (°) | Equivalents | X-ray F (electrons) | X-ray strength (strongest = 100) | Neutron F (fm) | Neutron strength (strongest = 100) |
| --- | --- | --- | --- | --- | --- | --- | --- |
| 0 0 1 | 15.2267 | 5.80 | 2 | 320.5 | 100.0 | 21.2 | 16.9 |
| 0 1 0 | 11.1623 | 7.91 | 2 | 339.0 | 59.9 | 24.0 | 11.6 |
| 0 1 −1 | 9.4548 | 9.35 | 2 | 421.5 | 66.3 | 83.0 | 100.0 |
| 0 1 1 | 8.6094 | 10.27 | 2 | 180.4 | 10.0 | 53.3 | 34.2 |
| 1 0 0 | 7.8454 | 11.27 | 2 | 125.8 | 4.0 | 15.1 | 2.3 |
| 0 0 2 | 7.6133 | 11.61 | 2 | 70.4 | 1.2 | 40.4 | 15.4 |
| 0 1 −2 | 6.5976 | 13.41 | 2 | 244.4 | 10.7 | 22.6 | 3.6 |
| 1 1 −1 | 6.1987 | 14.28 | 2 | 144.4 | 3.3 | 17.1 | 1.8 |
| 0 1 2 | 6.0211 | 14.70 | 2 | 61.2 | 0.6 | 22.3 | 2.9 |
| 0 2 0 | 5.5812 | 15.87 | 2 | 99.2 | 1.3 | 35.3 | 6.3 |
| 0 2 −1 | 5.4144 | 16.36 | 2 | 462.3 | 25.6 | 49.1 | 11.6 |
| 0 2 1 | 5.0819 | 17.44 | 2 | 193.1 | 3.9 | 11.0 | 0.5 |
| 0 0 3 | 5.0756 | 17.46 | 2 | 174.2 | 3.2 | 8.2 | 0.3 |
| 0 1 −3 | 4.8009 | 18.47 | 2 | 211.1 | 4.2 | 11.7 | 0.5 |
| 0 2 −2 | 4.7274 | 18.76 | 2 | 112.9 | 1.2 | 30.5 | 3.4 |
| 0 1 3 | 4.4587 | 19.90 | 2 | 174.0 | 2.4 | 9.0 | 0.3 |
| 0 2 2 | 4.3047 | 20.62 | 2 | 325.9 | 7.9 | 20.9 | 1.3 |
| 1 2 1 | 4.1706 | 21.29 | 2 | 186.6 | 2.4 | 20.3 | 1.2 |
| 2 0 0 | 3.9227 | 22.65 | 2 | 229.7 | 3.2 | 31.9 | 2.6 |
| 0 0 4 | 3.8067 | 23.35 | 2 | 380.4 | 8.3 | 41.3 | 4.1 |
| 0 3 0 | 3.7208 | 23.90 | 2 | 254.5 | 3.5 | 13.8 | 0.4 |
| 0 1 −4 | 3.7158 | 23.93 | 2 | 366.2 | 7.3 | 65.3 | 9.7 |
| 0 3 −1 | 3.6989 | 24.04 | 2 | 221.3 | 2.6 | 54.1 | 6.6 |
| 2 1 0 | 3.6821 | 24.15 | 2 | 112.7 | 0.7 | 42.9 | 4.1 |
| −2 1 1 | 3.6717 | 24.22 | 2 | 112.8 | 0.7 | 52.5 | 6.1 |
| 2 0 −2 | 3.6486 | 24.38 | 2 | 312.4 | 5.1 | 10.1 | 0.2 |
| 0 2 3 | 3.5844 | 24.82 | 2 | 365.8 | 6.8 | 26.8 | 1.5 |
| 0 3 1 | 3.5355 | 25.17 | 2 | 415.5 | 8.5 | 82.5 | 14.1 |
| 0 1 4 | 3.4997 | 25.43 | 2 | 438.5 | 9.2 | 38.5 | 3.0 |
| 0 3 −2 | 3.4801 | 25.58 | 2 | 295.8 | 4.2 | 46.8 | 4.4 |
| 2 1 1 | 3.4756 | 25.61 | 2 | 433.3 | 8.9 | 52.8 | 5.6 |
| −2 1 2 | 3.4359 | 25.91 | 2 | 454.4 | 9.5 | 62.9 | 7.8 |
| 0 2 −4 | 3.2988 | 27.01 | 2 | 376.6 | 6.0 | 80.5 | 11.7 |
| 2 −1 2 | 3.2558 | 27.37 | 2 | 302.8 | 3.8 | 45.1 | 3.6 |
| 2 −2 0 | 3.2342 | 27.56 | 2 | 317.6 | 4.1 | 76.8 | 10.3 |
| 0 3 2 | 3.2208 | 27.67 | 2 | 402.8 | 6.5 | 64.6 | 7.2 |
| 2 2 −1 | 3.2104 | 27.77 | 2 | 402.6 | 6.5 | 83.0 | 11.8 |
| 2 1 −3 | 3.1873 | 27.97 | 2 | 175.4 | 1.2 | 37.6 | 2.4 |
| 2 2 0 | 3.1850 | 27.99 | 2 | 287.9 | 3.3 | 54.7 | 5.1 |
| −2 2 1 | 3.1836 | 28.00 | 2 | 300.1 | 3.5 | 48.3 | 3.9 |
| 1 2 3 | 3.1597 | 28.22 | 2 | 244.8 | 2.3 | 31.3 | 1.6 |
| 2 1 2 | 3.1554 | 28.26 | 2 | 238.9 | 2.2 | 64.1 | 6.8 |
| 0 3 −3 | 3.1516 | 28.29 | 2 | 517.0 | 10.2 | 74.8 | 9.3 |
| 2 −2 1 | 3.1439 | 28.37 | 2 | 739.1 | 20.8 | 96.7 | 15.4 |
| −2 1 3 | 3.1029 | 28.75 | 2 | 372.0 | 5.1 | 87.3 | 12.2 |
| 2 2 −2 | 3.0994 | 28.78 | 2 | 722.0 | 19.3 | 97.4 | 15.2 |
| 1 1 4 | 3.0804 | 28.96 | 2 | 274.8 | 2.8 | 40.5 | 2.6 |
| 0 0 5 | 3.0453 | 29.30 | 2 | 586.6 | 12.2 | 82.6 | 10.6 |
| 2 2 1 | 3.0323 | 29.43 | 2 | 100.9 | 0.4 | 38.2 | 2.2 |
| −2 2 2 | 3.0104 | 29.65 | 2 | 136.7 | 0.6 | 52.9 | 4.2 |
| 2 −2 2 | 2.9441 | 30.33 | 2 | 160.3 | 0.8 | 39.6 | 2.3 |
| 2 0 −4 | 2.8897 | 30.92 | 2 | 306.1 | 3.0 | 6.4 | 0.1 |
| 2 2 −3 | 2.8891 | 30.93 | 2 | 207.4 | 1.4 | 39.5 | 2.2 |
| 0 3 3 | 2.8698 | 31.14 | 2 | 331.9 | 3.4 | 46.8 | 3.0 |
| 0 1 5 | 2.8675 | 31.17 | 2 | 341.5 | 3.6 | 67.9 | 6.4 |
| 0 4 0 | 2.7906 | 32.05 | 2 | 248.9 | 1.8 | 57.8 | 4.4 |
| −2 2 3 | 2.7665 | 32.33 | 2 | 280.5 | 2.3 | 22.2 | 0.6 |
| 0 4 −2 | 2.7072 | 33.06 | 2 | 246.5 | 1.7 | 52.9 | 3.5 |
| 2 3 −1 | 2.7042 | 33.10 | 2 | 315.8 | 2.7 | 36.0 | 1.6 |
| −2 3 1 | 2.6803 | 33.40 | 2 | 470.3 | 5.9 | 43.1 | 2.3 |
| 2 −3 1 | 2.6783 | 33.43 | 2 | 361.6 | 3.5 | 68.0 | 5.6 |
| 2 3 0 | 2.6779 | 33.44 | 2 | 347.9 | 3.2 | 27.8 | 0.9 |
| 2 3 −2 | 2.6475 | 33.83 | 2 | 403.5 | 4.2 | 72.3 | 6.2 |
| 2 0 4 | 2.5973 | 34.50 | 2 | 333.9 | 2.8 | 30.2 | 1.0 |
| 2 3 1 | 2.5753 | 34.81 | 2 | 390.8 | 3.7 | 41.1 | 1.9 |
| 2 −1 4 | 2.5742 | 34.82 | 2 | 360.2 | 3.2 | 13.0 | 0.2 |
| 0 2 5 | 2.5696 | 34.89 | 2 | 244.8 | 1.5 | 55.4 | 3.4 |
| 2 −3 2 | 2.5612 | 35.01 | 2 | 334.3 | 2.7 | 43.9 | 2.1 |
| 3 1 −1 | 2.5550 | 35.09 | 2 | 368.1 | 3.3 | 58.7 | 3.8 |
| 0 4 −3 | 2.5532 | 35.12 | 2 | 363.3 | 3.2 | 54.4 | 3.3 |
| 2 2 3 | 2.5401 | 35.31 | 2 | 488.5 | 5.7 | 39.3 | 1.7 |
| −2 2 4 | 2.5032 | 35.84 | 2 | 358.9 | 3.0 | 19.8 | 0.4 |
| 3 1 −2 | 2.5029 | 35.85 | 2 | 346.6 | 2.8 | 48.0 | 2.5 |
| 2 1 4 | 2.4875 | 36.08 | 2 | 407.4 | 3.8 | 30.5 | 1.0 |
| 3 −1 1 | 2.4873 | 36.08 | 2 | 306.0 | 2.1 | 47.6 | 2.4 |
| −2 1 5 | 2.4393 | 36.82 | 2 | 447.2 | 4.3 | 37.1 | 1.4 |
| 2 −2 4 | 2.4280 | 36.99 | 2 | 519.4 | 5.8 | 64.7 | 4.2 |
| 0 1 6 | 2.4238 | 37.06 | 2 | 570.4 | 7.0 | 101.7 | 10.4 |
| 2 3 2 | 2.4201 | 37.12 | 2 | 418.5 | 3.7 | 32.5 | 1.1 |
| −2 3 3 | 2.4008 | 37.43 | 2 | 518.9 | 5.6 | 38.3 | 1.4 |
| 3 −2 0 | 2.3830 | 37.72 | 2 | 386.4 | 3.1 | 57.4 | 3.2 |
| 1 4 2 | 2.3824 | 37.73 | 2 | 331.7 | 2.3 | 36.8 | 1.3 |
| 2 2 −5 | 2.3764 | 37.83 | 2 | 548.1 | 6.1 | 69.5 | 4.7 |
| 3 2 −1 | 2.3754 | 37.84 | 2 | 332.8 | 2.3 | 45.4 | 2.0 |
| 2 −4 0 | 2.2916 | 39.28 | 2 | 280.4 | 1.5 | 58.3 | 3.1 |
| 2 0 5 | 2.2905 | 39.30 | 2 | 392.3 | 2.9 | 31.8 | 0.9 |
| 2 4 −1 | 2.2791 | 39.51 | 2 | 315.2 | 1.8 | 63.1 | 3.6 |
| 2 −4 1 | 2.2722 | 39.63 | 2 | 358.6 | 2.4 | 49.7 | 2.2 |
| −2 4 1 | 2.2600 | 39.86 | 2 | 408.2 | 3.0 | 53.7 | 2.5 |
| 2 4 −2 | 2.2514 | 40.02 | 2 | 390.2 | 2.7 | 51.9 | 2.4 |
| 0 3 5 | 2.2511 | 40.02 | 2 | 361.3 | 2.4 | 55.4 | 2.7 |
| 2 0 −6 | 2.2422 | 40.19 | 2 | 426.0 | 3.2 | 47.4 | 1.9 |
| 0 2 6 | 2.2294 | 40.43 | 2 | 632.0 | 7.0 | 89.6 | 6.9 |
| −3 1 4 | 2.2065 | 40.86 | 2 | 361.6 | 2.3 | 37.4 | 1.2 |
| 2 −4 2 | 2.2055 | 40.88 | 2 | 428.3 | 3.2 | 82.5 | 5.7 |
| 0 5 −2 | 2.2013 | 40.97 | 2 | 365.3 | 2.3 | 59.5 | 3.0 |
| 2 4 1 | 2.1881 | 41.22 | 2 | 390.9 | 2.6 | 21.0 | 0.4 |
| 2 −2 5 | 2.1837 | 41.31 | 2 | 553.5 | 5.1 | 49.3 | 2.0 |
| 2 4 −3 | 2.1786 | 41.41 | 2 | 348.7 | 2.0 | 71.3 | 4.2 |
| 1 −5 0 | 2.1565 | 41.86 | 2 | 380.4 | 2.4 | 49.4 | 2.0 |
| 2 2 −6 | 2.1385 | 42.23 | 2 | 619.3 | 6.1 | 59.5 | 2.8 |
| 0 5 −3 | 2.1215 | 42.58 | 2 | 494.8 | 3.8 | 79.6 | 5.0 |
| 0 1 7 | 2.0969 | 43.11 | 2 | 393.6 | 2.4 | 51.7 | 2.0 |
| 2 4 2 | 2.0853 | 43.36 | 2 | 415.9 | 2.6 | 64.2 | 3.1 |
| −2 4 3 | 2.0744 | 43.60 | 2 | 397.9 | 2.4 | 59.9 | 2.7 |
| 3 −3 2 | 2.0579 | 43.96 | 2 | 364.2 | 1.9 | 57.0 | 2.4 |
| 2 3 4 | 2.0562 | 44.00 | 2 | 229.4 | 0.8 | 65.3 | 3.1 |
| −2 3 5 | 2.0315 | 44.57 | 2 | 211.2 | 0.6 | 64.7 | 3.0 |
| 0 5 −4 | 2.0137 | 44.98 | 2 | 423.0 | 2.5 | 63.3 | 2.8 |
| 0 3 6 | 2.0070 | 45.14 | 2 | 211.2 | 0.6 | 56.2 | 2.2 |
| 2 0 −7 | 1.9944 | 45.44 | 2 | 284.7 | 1.1 | 60.7 | 2.6 |
| 2 1 −7 | 1.9916 | 45.51 | 2 | 303.4 | 1.2 | 68.7 | 3.3 |
| 2 −4 4 | 1.9794 | 45.81 | 2 | 257.6 | 0.9 | 62.3 | 2.7 |
| 0 4 −6 | 1.9763 | 45.88 | 2 | 478.3 | 3.0 | 42.7 | 1.2 |
| 4 0 −1 | 1.9720 | 45.99 | 2 | 868.7 | 10.0 | 170.8 | 19.9 |
| 2 −2 6 | 1.9672 | 46.10 | 2 | 406.5 | 2.2 | 63.8 | 2.8 |
| 0 2 7 | 1.9628 | 46.22 | 2 | 391.4 | 2.0 | 87.0 | 5.1 |
| 4 0 0 | 1.9613 | 46.25 | 2 | 428.0 | 2.4 | 54.0 | 2.0 |
| 4 −1 0 | 1.9371 | 46.86 | 2 | 418.2 | 2.2 | 93.4 | 5.8 |
| −2 5 1 | 1.9301 | 47.04 | 2 | 166.4 | 0.3 | 68.3 | 3.1 |
| 2 5 0 | 1.9268 | 47.13 | 2 | 268.9 | 0.9 | 78.0 | 4.0 |
| 4 1 −2 | 1.9239 | 47.20 | 2 | 254.2 | 0.8 | 64.9 | 2.7 |
| 3 −4 1 | 1.9062 | 47.67 | 2 | 371.2 | 1.7 | 64.2 | 2.6 |
| 0 6 0 | 1.8604 | 48.92 | 2 | 466.2 | 2.5 | 61.6 | 2.3 |
| 2 2 6 | 1.8600 | 48.93 | 2 | 327.6 | 1.2 | 61.8 | 2.3 |
| 0 6 −2 | 1.8495 | 49.23 | 2 | 412.8 | 1.9 | 89.8 | 4.9 |
| 2 4 4 | 1.8317 | 49.74 | 2 | 493.0 | 2.7 | 78.0 | 3.6 |
| −2 4 5 | 1.8152 | 50.22 | 2 | 473.3 | 2.4 | 74.1 | 3.2 |
| 0 6 −3 | 1.8048 | 50.53 | 2 | 470.0 | 2.4 | 76.3 | 3.4 |
| −2 5 3 | 1.8038 | 50.56 | 2 | 242.4 | 0.6 | 66.2 | 2.5 |
| 0 4 −7 | 1.8034 | 50.57 | 2 | 487.2 | 2.5 | 83.4 | 4.0 |
| 2 −2 7 | 1.7797 | 51.29 | 2 | 282.1 | 0.8 | 70.1 | 2.8 |
| 4 −1 3 | 1.7590 | 51.94 | 2 | 365.6 | 1.3 | 66.8 | 2.5 |
| 2 2 −8 | 1.7469 | 52.33 | 2 | 260.1 | 0.7 | 67.9 | 2.5 |
| 0 6 −4 | 1.7400 | 52.55 | 2 | 356.8 | 1.2 | 84.5 | 3.9 |
| 2 5 −5 | 1.7393 | 52.58 | 2 | 337.0 | 1.1 | 74.5 | 3.0 |
| 4 1 −5 | 1.7253 | 53.03 | 2 | 334.5 | 1.1 | 64.5 | 2.2 |
| 0 6 3 | 1.6940 | 54.10 | 2 | 456.3 | 1.9 | 98.3 | 5.0 |
| 0 0 9 | 1.6919 | 54.17 | 2 | 403.4 | 1.5 | 84.9 | 3.7 |
| −4 3 3 | 1.6771 | 54.69 | 2 | 377.2 | 1.3 | 69.3 | 2.5 |
| 4 2 −5 | 1.6766 | 54.70 | 2 | 244.8 | 0.5 | 67.9 | 2.4 |
| 0 2 −9 | 1.6650 | 55.12 | 2 | 420.6 | 1.5 | 91.7 | 4.2 |
| 4 1 4 | 1.6405 | 56.01 | 2 | 283.0 | 0.7 | 67.7 | 2.3 |
| 0 4 7 | 1.6395 | 56.05 | 2 | 444.2 | 1.7 | 96.8 | 4.6 |
| 0 2 9 | 1.5768 | 58.49 | 2 | 179.3 | 0.2 | 71.5 | 2.4 |
| 0 7 2 | 1.5310 | 60.42 | 2 | 254.1 | 0.5 | 79.7 | 2.8 |
| −4 1 7 | 1.5143 | 61.15 | 2 | 310.2 | 0.7 | 71.8 | 2.2 |
| 4 2 5 | 1.4907 | 62.23 | 2 | 426.0 | 1.2 | 73.1 | 2.2 |
| −4 2 7 | 1.4638 | 63.50 | 2 | 512.5 | 1.7 | 87.5 | 3.1 |
| 0 7 4 | 1.4220 | 65.60 | 2 | 344.1 | 0.7 | 88.8 | 3.1 |

### Limits

Texture, absorption, anomalous scattering and diffuse scattering are left out. No separate long-range electric term is added to the phonons, so the splitting of longitudinal from transverse optical modes is missing at Γ and rough near it.

## Local structure and the atoms' vibrations of polymorph S16

The phonons here are calculated in the learned interatomic potential that was used for the structure search.

Total scattering and X-ray absorption fine structure see distances between atoms, blurred by vibration. Neighbours tend to move together, so the blur is less than their separate motions would give. For two atoms joined by the unit vector d, the mean square relative displacement is σ² = d·U₁·d + d·U₂·d − 2⟨(d·u₁)(d·u₂)⟩, where U is an atom's own mean square displacement and the last term is summed over all the phonons with their phases.

### Polymorph S16

The phonons are the learned potential's, from a supercell of 1452 atoms and a mesh of 10×8×6 wave vectors. Distances are those of its static structure, with no thermal expansion.

#### Near contacts

Each row is a set of contacts that symmetry makes equal, in the first shell of its two elements. Two elements are listed if their shortest distance is within 1.25 times the larger of their nearest-neighbour distances. A shell ends at the widest gap in their distances that begins within 1.35 times the shortest. σ² is in Å². The last column is the share of the two atoms' separate motion at 300 K that their moving together removes.

| Pair | Length (Å) | In the primitive cell | σ² at 20 K | σ² at 100 K | σ² at 200 K | σ² at 300 K | σ² at 450 K | σ² at 600 K | Correlation |
| --- | --- | --- | --- | --- | --- | --- | --- | --- | --- |
| Al–N | 1.788 | 1 | 0.0022 | 0.0023 | 0.0023 | 0.0024 | 0.0028 | 0.0032 | 91% |
| Al–N | 1.789 | 1 | 0.0023 | 0.0023 | 0.0023 | 0.0025 | 0.0028 | 0.0033 | 92% |
| Al–N | 1.790 | 1 | 0.0023 | 0.0023 | 0.0023 | 0.0025 | 0.0028 | 0.0033 | 92% |
| Al–N | 1.798 | 1 | 0.0024 | 0.0024 | 0.0024 | 0.0026 | 0.0029 | 0.0034 | 89% |
| Al–N | 1.805 | 1 | 0.0024 | 0.0024 | 0.0024 | 0.0026 | 0.0030 | 0.0035 | 87% |
| Al–N | 1.809 | 1 | 0.0024 | 0.0024 | 0.0025 | 0.0026 | 0.0030 | 0.0035 | 89% |
| Ta–N | 1.997 | 1 | 0.0021 | 0.0021 | 0.0024 | 0.0027 | 0.0034 | 0.0042 | 81% |
| Ta–N | 2.002 | 1 | 0.0021 | 0.0021 | 0.0024 | 0.0028 | 0.0035 | 0.0043 | 81% |
| Ta–N | 2.008 | 1 | 0.0021 | 0.0022 | 0.0025 | 0.0029 | 0.0037 | 0.0045 | 80% |
| Ta–N | 2.008 | 1 | 0.0021 | 0.0022 | 0.0025 | 0.0029 | 0.0036 | 0.0045 | 81% |
| Ta–N | 2.103 | 1 | 0.0023 | 0.0023 | 0.0026 | 0.0029 | 0.0037 | 0.0045 | 82% |
| Ta–N | 2.116 | 1 | 0.0023 | 0.0024 | 0.0026 | 0.0030 | 0.0038 | 0.0047 | 82% |
| Ta–N | 2.178 | 1 | 0.0029 | 0.0032 | 0.0041 | 0.0051 | 0.0070 | 0.0089 | 62% |
| Ta–N | 2.191 | 1 | 0.0029 | 0.0032 | 0.0041 | 0.0052 | 0.0070 | 0.0090 | 62% |
| Al–Te | 2.521 | 1 | 0.0022 | 0.0023 | 0.0028 | 0.0035 | 0.0047 | 0.0061 | 84% |
| Al–Te | 2.524 | 1 | 0.0022 | 0.0023 | 0.0028 | 0.0036 | 0.0049 | 0.0062 | 86% |
| Al–Te | 2.528 | 1 | 0.0023 | 0.0023 | 0.0028 | 0.0036 | 0.0049 | 0.0063 | 86% |
| Al–Te | 2.531 | 1 | 0.0023 | 0.0023 | 0.0028 | 0.0036 | 0.0049 | 0.0063 | 84% |
| Al–Te | 2.556 | 1 | 0.0023 | 0.0024 | 0.0029 | 0.0037 | 0.0051 | 0.0066 | 81% |
| Al–Te | 2.560 | 1 | 0.0023 | 0.0024 | 0.0030 | 0.0038 | 0.0052 | 0.0067 | 81% |
| Al–Te | 2.563 | 1 | 0.0023 | 0.0024 | 0.0030 | 0.0039 | 0.0053 | 0.0069 | 90% |
| Al–Te | 2.583 | 1 | 0.0025 | 0.0026 | 0.0033 | 0.0043 | 0.0060 | 0.0078 | 81% |
| Al–Te | 2.583 | 1 | 0.0023 | 0.0025 | 0.0032 | 0.0041 | 0.0057 | 0.0074 | 85% |
| Al–Te | 2.587 | 1 | 0.0024 | 0.0026 | 0.0032 | 0.0041 | 0.0057 | 0.0074 | 81% |
| Al–Te | 2.602 | 1 | 0.0024 | 0.0026 | 0.0033 | 0.0042 | 0.0059 | 0.0076 | 81% |
| Al–Te | 2.602 | 1 | 0.0025 | 0.0027 | 0.0033 | 0.0043 | 0.0060 | 0.0078 | 80% |
| Al–Te | 2.607 | 1 | 0.0025 | 0.0027 | 0.0035 | 0.0046 | 0.0064 | 0.0083 | 79% |
| Al–Te | 2.608 | 1 | 0.0025 | 0.0028 | 0.0037 | 0.0049 | 0.0068 | 0.0089 | 76% |
| Al–Te | 2.608 | 1 | 0.0025 | 0.0027 | 0.0034 | 0.0045 | 0.0063 | 0.0081 | 80% |
| Al–Te | 2.608 | 1 | 0.0026 | 0.0028 | 0.0036 | 0.0047 | 0.0066 | 0.0085 | 82% |
| Al–Te | 2.610 | 1 | 0.0025 | 0.0026 | 0.0034 | 0.0044 | 0.0061 | 0.0080 | 83% |
| Al–Te | 2.611 | 1 | 0.0026 | 0.0028 | 0.0037 | 0.0048 | 0.0068 | 0.0088 | 86% |
| Al–Te | 2.611 | 1 | 0.0024 | 0.0026 | 0.0033 | 0.0042 | 0.0059 | 0.0076 | 85% |
| Al–Te | 2.620 | 1 | 0.0025 | 0.0027 | 0.0034 | 0.0045 | 0.0062 | 0.0081 | 81% |
| Al–Te | 2.623 | 1 | 0.0026 | 0.0028 | 0.0036 | 0.0047 | 0.0066 | 0.0086 | 86% |
| Al–Te | 2.633 | 1 | 0.0026 | 0.0029 | 0.0037 | 0.0049 | 0.0069 | 0.0090 | 88% |
| Al–Te | 2.634 | 1 | 0.0028 | 0.0030 | 0.0040 | 0.0053 | 0.0075 | 0.0098 | 86% |
| Al–Te | 2.636 | 1 | 0.0026 | 0.0029 | 0.0039 | 0.0051 | 0.0072 | 0.0094 | 79% |
| Al–Te | 2.651 | 1 | 0.0028 | 0.0030 | 0.0040 | 0.0053 | 0.0075 | 0.0097 | 82% |
| Al–Te | 2.652 | 1 | 0.0028 | 0.0030 | 0.0040 | 0.0053 | 0.0074 | 0.0096 | 79% |
| Al–Te | 2.660 | 1 | 0.0027 | 0.0030 | 0.0040 | 0.0053 | 0.0075 | 0.0098 | 80% |
| Al–Te | 2.666 | 1 | 0.0028 | 0.0030 | 0.0040 | 0.0054 | 0.0076 | 0.0099 | 81% |
| Al–Te | 2.668 | 1 | 0.0028 | 0.0031 | 0.0042 | 0.0056 | 0.0079 | 0.0103 | 83% |
| Al–Te | 2.677 | 1 | 0.0027 | 0.0029 | 0.0039 | 0.0052 | 0.0073 | 0.0095 | 82% |
| Al–Te | 2.684 | 1 | 0.0029 | 0.0032 | 0.0044 | 0.0059 | 0.0083 | 0.0109 | 77% |
| Al–Te | 2.691 | 1 | 0.0029 | 0.0032 | 0.0043 | 0.0057 | 0.0081 | 0.0106 | 76% |
| Al–Te | 2.699 | 1 | 0.0029 | 0.0033 | 0.0045 | 0.0060 | 0.0085 | 0.0111 | 77% |
| Al–Te | 2.764 | 1 | 0.0034 | 0.0041 | 0.0060 | 0.0082 | 0.0119 | 0.0156 | 82% |
| Te–Te | 2.756 | 1 | 0.0014 | 0.0017 | 0.0025 | 0.0035 | 0.0051 | 0.0067 | 93% |
| Te–Te | 2.770 | 1 | 0.0016 | 0.0019 | 0.0030 | 0.0043 | 0.0063 | 0.0083 | 87% |
| Te–Te | 2.829 | 1 | 0.0019 | 0.0028 | 0.0046 | 0.0067 | 0.0099 | 0.0131 | 88% |
| Te–Te | 2.939 | 1 | 0.0021 | 0.0031 | 0.0053 | 0.0078 | 0.0115 | 0.0152 | 72% |
| Te–Te | 3.135 | 1 | 0.0029 | 0.0059 | 0.0110 | 0.0162 | 0.0241 | 0.0321 | 44% |
| Ta–Te | 2.673 | 1 | 0.0012 | 0.0014 | 0.0022 | 0.0031 | 0.0045 | 0.0059 | 87% |
| Ta–Te | 2.706 | 1 | 0.0013 | 0.0016 | 0.0026 | 0.0036 | 0.0053 | 0.0070 | 84% |
| Ta–Te | 2.728 | 1 | 0.0012 | 0.0015 | 0.0022 | 0.0031 | 0.0045 | 0.0059 | 86% |
| Ta–Te | 2.729 | 1 | 0.0012 | 0.0015 | 0.0022 | 0.0031 | 0.0045 | 0.0060 | 86% |
| Ta–Te | 2.738 | 1 | 0.0012 | 0.0015 | 0.0023 | 0.0032 | 0.0046 | 0.0061 | 82% |
| Ta–Te | 2.742 | 1 | 0.0013 | 0.0015 | 0.0023 | 0.0032 | 0.0047 | 0.0061 | 82% |
| Ta–Te | 2.745 | 1 | 0.0013 | 0.0017 | 0.0026 | 0.0037 | 0.0054 | 0.0071 | 85% |
| Ta–Te | 2.747 | 1 | 0.0014 | 0.0018 | 0.0029 | 0.0041 | 0.0060 | 0.0079 | 79% |
| Ta–Te | 2.756 | 1 | 0.0014 | 0.0017 | 0.0027 | 0.0038 | 0.0055 | 0.0073 | 85% |
| Ta–Te | 2.775 | 1 | 0.0014 | 0.0017 | 0.0027 | 0.0038 | 0.0056 | 0.0074 | 81% |
| Ta–Te | 2.778 | 1 | 0.0014 | 0.0018 | 0.0028 | 0.0040 | 0.0058 | 0.0077 | 82% |
| Ta–Te | 2.824 | 1 | 0.0013 | 0.0016 | 0.0025 | 0.0036 | 0.0052 | 0.0068 | 80% |
| Ta–Te | 2.844 | 1 | 0.0016 | 0.0021 | 0.0035 | 0.0050 | 0.0074 | 0.0098 | 77% |
| Ta–Te | 2.857 | 1 | 0.0013 | 0.0016 | 0.0025 | 0.0036 | 0.0052 | 0.0069 | 76% |
| Ta–Te | 2.878 | 1 | 0.0016 | 0.0022 | 0.0037 | 0.0053 | 0.0079 | 0.0104 | 78% |
| Ta–Te | 2.912 | 1 | 0.0018 | 0.0026 | 0.0044 | 0.0064 | 0.0094 | 0.0125 | 67% |
| Ta–Te | 2.921 | 1 | 0.0018 | 0.0026 | 0.0045 | 0.0065 | 0.0096 | 0.0128 | 66% |
| Ta–Te | 2.928 | 1 | 0.0016 | 0.0022 | 0.0036 | 0.0052 | 0.0077 | 0.0102 | 68% |
| Ta–Te | 2.929 | 1 | 0.0016 | 0.0023 | 0.0039 | 0.0056 | 0.0083 | 0.0109 | 61% |
| Ta–Te | 2.935 | 1 | 0.0016 | 0.0023 | 0.0038 | 0.0055 | 0.0082 | 0.0108 | 68% |
| Ta–Te | 2.946 | 1 | 0.0017 | 0.0024 | 0.0040 | 0.0058 | 0.0086 | 0.0114 | 70% |
| Ta–Te | 2.960 | 1 | 0.0020 | 0.0032 | 0.0055 | 0.0081 | 0.0120 | 0.0159 | 66% |
| Ta–Te | 2.964 | 1 | 0.0017 | 0.0025 | 0.0042 | 0.0062 | 0.0091 | 0.0120 | 68% |
| Ta–Te | 2.969 | 1 | 0.0020 | 0.0031 | 0.0055 | 0.0081 | 0.0120 | 0.0159 | 63% |
| Ta–Te | 2.988 | 1 | 0.0018 | 0.0029 | 0.0051 | 0.0074 | 0.0110 | 0.0145 | 55% |
| Ta–Te | 3.023 | 1 | 0.0018 | 0.0028 | 0.0048 | 0.0069 | 0.0103 | 0.0136 | 61% |
| Ta–Te | 3.038 | 1 | 0.0018 | 0.0029 | 0.0051 | 0.0074 | 0.0109 | 0.0145 | 59% |

Where a shell is narrow, a measurement sees its thermal σ² and the static variance of its lengths added together. By kind, and split at any gap of over 0.2 Å, these are:

| Pair | Contacts in the primitive cell | Mean length (Å) | Static variance (Å²) | Thermal σ² at 20 K (Å²) | At 300 K | Range of lengths (Å) | Range of σ² at 300 K |
| --- | --- | --- | --- | --- | --- | --- | --- |
| Al–N | 6 | 1.796 | 0.0001 | 0.0023 | 0.0025 | 1.788 to 1.809 | 0.0024 to 0.0026 |
| Ta–N | 8 | 2.075 | 0.0059 | 0.0023 | 0.0034 | 1.997 to 2.191 | 0.0027 to 0.0052 |
| Al–Te | 34 | 2.616 | 0.0029 | 0.0026 | 0.0047 | 2.521 to 2.764 | 0.0035 to 0.0082 |
| Te–Te | 5 | 2.886 | 0.0197 | 0.0020 | 0.0077 | 2.756 to 3.135 | 0.0035 to 0.0162 |
| Ta–Te | 27 | 2.853 | 0.0115 | 0.0015 | 0.0050 | 2.673 to 3.038 | 0.0031 to 0.0081 |

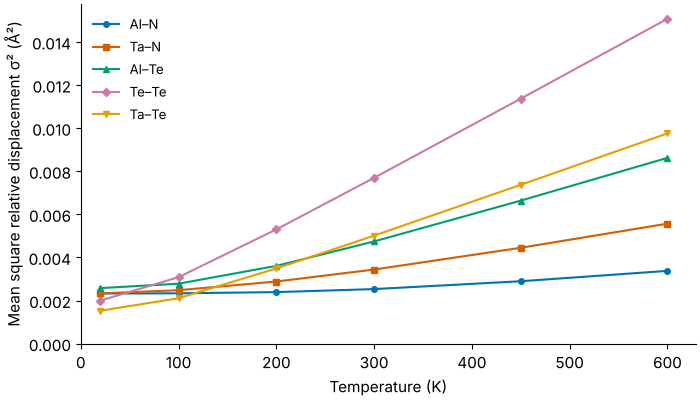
The mean σ² of each kind of near contact in S16. A stiff bond has a small value that rises slowly.

#### Pair distribution

Every pair within 13.5 Å adds a Gaussian of variance σ² at its distance. With ρᵢⱼ(r) the pairs of two elements per Å and per atom, each counted from both of its atoms, ρ the atoms per Å³ and w an element's weight, G(r) = Σ wᵢ·wⱼ·ρᵢⱼ(r)/(⟨w⟩²·r) − 4πr·ρ. Here ρ = 1/29.409. For X-rays w is taken as the atomic number, and for neutrons it is the natural element's scattering length in pymatgen's table. At 300 K, in 1/Å²:

| r (Å) | X-rays | neutrons |
| --- | --- | --- |
| 1.20 | −0.51 | −0.51 |
| 1.30 | −0.56 | −0.56 |
| 1.40 | −0.60 | −0.60 |
| 1.50 | −0.64 | −0.64 |
| 1.60 | −0.68 | −0.68 |
| 1.70 | −0.72 | −0.52 |
| 1.80 | −0.71 | 0.39 |
| 1.90 | −0.77 | −0.46 |
| 2.00 | −0.64 | 0.58 |
| 2.10 | −0.74 | 0.20 |
| 2.20 | −0.85 | −0.35 |
| 2.30 | −0.96 | −0.86 |
| 2.40 | −0.99 | −0.97 |
| 2.50 | −0.59 | −0.32 |
| 2.60 | 0.24 | 0.72 |
| 2.70 | 1.84 | 1.16 |
| 2.80 | 2.23 | 0.88 |
| 2.90 | 2.59 | 0.87 |
| 3.00 | 1.55 | 0.27 |
| 3.10 | 0.16 | −0.50 |
| 3.20 | −0.68 | −0.93 |
| 3.30 | −1.04 | −1.07 |
| 3.40 | −1.25 | −0.80 |
| 3.50 | −1.06 | −0.13 |
| 3.60 | −0.53 | 0.39 |
| 3.70 | 0.12 | 0.88 |
| 3.80 | 0.55 | 1.48 |
| 3.90 | 0.92 | 1.62 |
| 4.00 | 1.51 | 1.31 |
| 4.10 | 1.13 | 0.76 |
| 4.20 | 0.63 | 0.43 |
| 4.30 | 0.34 | 0.30 |
| 4.40 | 0.27 | 0.21 |
| 4.50 | 0.29 | 0.07 |
| 4.60 | 0.13 | −0.04 |
| 4.70 | −0.43 | −0.31 |
| 4.80 | −0.68 | −0.36 |
| 4.90 | −0.39 | −0.08 |
| 5.00 | 0.08 | −0.10 |
| 5.10 | 0.42 | −0.25 |
| 5.20 | 0.01 | −0.58 |
| 5.30 | −0.42 | −0.83 |
| 5.40 | −0.17 | −0.68 |
| 5.50 | 0.02 | −0.50 |
| 5.60 | 0.09 | −0.37 |
| 5.70 | 0.00 | −0.47 |
| 5.80 | 0.08 | −0.52 |
| 5.90 | −0.12 | −0.62 |
| 6.00 | −0.58 | −0.75 |
| 6.10 | −0.73 | −0.55 |
| 6.20 | −0.82 | −0.25 |
| 6.30 | −0.83 | −0.19 |
| 6.40 | −0.69 | −0.25 |
| 6.50 | −0.22 | −0.08 |
| 6.60 | 0.40 | 0.20 |
| 6.70 | 0.55 | 0.33 |
| 6.80 | 0.49 | 0.46 |
| 6.90 | 0.64 | 0.57 |
| 7.00 | 0.61 | 0.38 |
| 7.10 | 0.30 | 0.03 |
| 7.20 | −0.04 | −0.21 |
| 7.30 | −0.26 | −0.30 |
| 7.40 | −0.28 | −0.26 |
| 7.50 | −0.09 | −0.11 |
| 7.60 | 0.22 | 0.10 |
| 7.70 | 0.64 | 0.37 |
| 7.80 | 0.78 | 0.50 |
| 7.90 | 0.20 | 0.21 |
| 8.00 | −0.29 | −0.08 |

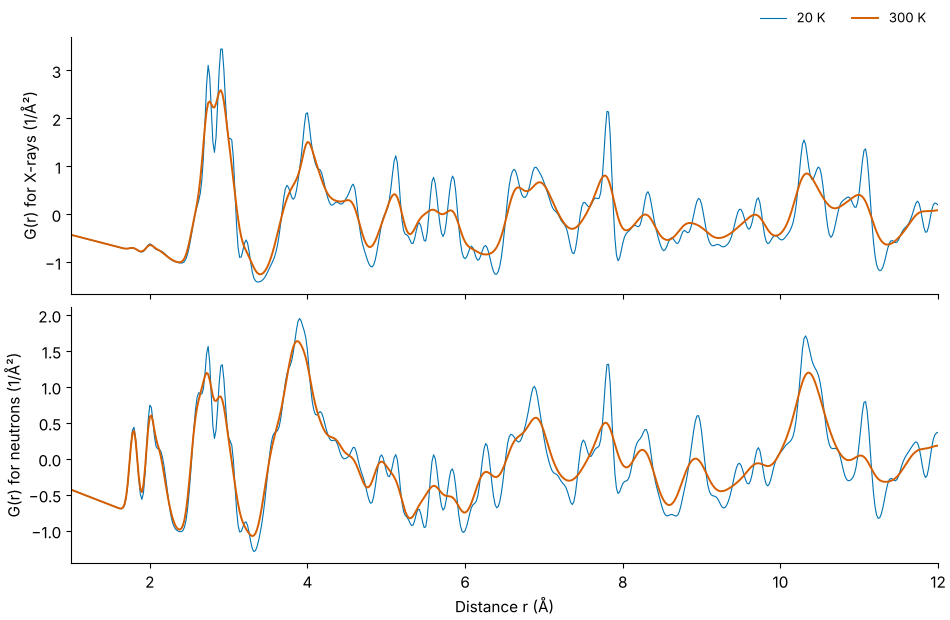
The reduced pair distribution function of S16 at 20 and 300 K, weighted for X-rays and for neutrons. The peaks' widths come from harmonic vibration alone, with no instrument's blur.

#### Kinetic energies and isotopes

An atom's kinetic energy K is half of its share of every mode's energy, and its mean force constant is its mass times its mean square angular frequency. K exceeds the classical 3kT/2 by an amount that, when hot, goes as the force constant over the mass, so among one element's sites the stiffest draws the heavy isotopes most. Modes too soft to count elsewhere are given their classical energy here. For a nominal isotope one unit heavier than the element's mean mass m, whether or not it has one, ln β = (K/kT − 3/2)/(m + 1), to first order in the mass. For the first site below at 300 K that is (59.770/25.852 − 1.5)/(14.01 + 1) = 54.11×10⁻³. Between two phases at equilibrium the difference of their 1000 ln β is the vibrational part of the fractionation, per thousand. In the heaviest elements the nucleus's size matters more.

| Element | Atoms | Nearest neighbour (Å) | K at 20 K (meV) | K at 300 K | K at 600 K | Force constant (N/m) | 1000 ln β at 300 K | At 600 K |
| --- | --- | --- | --- | --- | --- | --- | --- | --- |
| N | 1 | 1.997 | 50.070 | 59.770 | 89.163 | 268 | 54.11 | 14.96 |
| N | 1 | 1.790 | 51.413 | 62.909 | 91.499 | 329 | 62.20 | 17.97 |
| N | 1 | 2.008 | 49.815 | 59.551 | 89.022 | 265 | 53.54 | 14.78 |
| N | 1 | 1.788 | 51.911 | 63.546 | 91.959 | 341 | 63.84 | 18.56 |
| Al | 1 | 2.521 | 27.089 | 45.470 | 81.007 | 149 | 9.25 | 2.39 |
| Al | 1 | 2.556 | 28.473 | 46.051 | 81.312 | 162 | 10.05 | 2.60 |
| Al | 1 | 1.809 | 29.819 | 47.487 | 82.214 | 205 | 12.04 | 3.22 |
| Al | 1 | 1.789 | 30.732 | 48.069 | 82.558 | 220 | 12.84 | 3.46 |
| Al | 1 | 1.798 | 30.558 | 47.904 | 82.451 | 215 | 12.62 | 3.38 |
| Al | 1 | 2.524 | 27.737 | 45.714 | 81.133 | 155 | 9.59 | 2.47 |
| Al | 1 | 2.587 | 26.578 | 45.115 | 80.815 | 141 | 8.76 | 2.25 |
| Al | 1 | 1.805 | 29.533 | 47.474 | 82.219 | 205 | 12.02 | 3.22 |
| Al | 1 | 1.790 | 29.964 | 47.600 | 82.295 | 209 | 12.20 | 3.28 |
| Al | 1 | 1.788 | 29.763 | 47.558 | 82.275 | 208 | 12.14 | 3.26 |
| Te | 1 | 2.583 | 9.799 | 39.933 | 78.142 | 119 | 0.35 | 0.09 |
| Te | 1 | 2.556 | 10.353 | 40.005 | 78.180 | 127 | 0.37 | 0.09 |
| Te | 1 | 2.673 | 8.490 | 39.582 | 77.961 | 82 | 0.24 | 0.06 |
| Te | 1 | 2.521 | 8.826 | 39.878 | 78.118 | 115 | 0.33 | 0.08 |
| Te | 1 | 2.651 | 11.222 | 40.020 | 78.183 | 127 | 0.37 | 0.09 |
| Te | 1 | 2.747 | 10.146 | 39.802 | 78.072 | 105 | 0.31 | 0.08 |
| Te | 1 | 2.563 | 10.535 | 40.075 | 78.215 | 134 | 0.39 | 0.10 |
| Te | 1 | 2.699 | 9.357 | 39.786 | 78.065 | 103 | 0.30 | 0.08 |
| Te | 1 | 2.652 | 11.420 | 40.054 | 78.199 | 131 | 0.38 | 0.10 |
| Te | 1 | 2.728 | 11.789 | 40.185 | 78.266 | 144 | 0.42 | 0.11 |
| Te | 1 | 2.677 | 10.253 | 39.898 | 78.121 | 115 | 0.34 | 0.08 |
| Te | 1 | 2.610 | 10.187 | 39.978 | 78.165 | 124 | 0.36 | 0.09 |
| Te | 1 | 2.583 | 9.916 | 39.901 | 78.125 | 116 | 0.34 | 0.09 |
| Te | 1 | 2.560 | 10.330 | 39.992 | 78.172 | 125 | 0.37 | 0.09 |
| Te | 1 | 2.634 | 8.289 | 39.594 | 77.968 | 84 | 0.25 | 0.06 |
| Te | 1 | 2.528 | 8.927 | 39.871 | 78.114 | 114 | 0.33 | 0.08 |
| Te | 1 | 2.611 | 11.229 | 40.100 | 78.224 | 136 | 0.40 | 0.10 |
| Te | 1 | 2.738 | 12.277 | 40.238 | 78.292 | 149 | 0.44 | 0.11 |
| Te | 1 | 2.602 | 10.215 | 39.974 | 78.163 | 123 | 0.36 | 0.09 |
| Te | 1 | 2.636 | 9.080 | 39.734 | 78.039 | 98 | 0.29 | 0.07 |
| Te | 1 | 2.608 | 11.132 | 40.069 | 78.208 | 132 | 0.39 | 0.10 |
| Te | 1 | 2.706 | 9.904 | 39.779 | 78.060 | 102 | 0.30 | 0.08 |
| Te | 1 | 2.611 | 8.038 | 39.541 | 77.942 | 78 | 0.23 | 0.06 |
| Te | 1 | 2.620 | 9.925 | 39.905 | 78.127 | 116 | 0.34 | 0.09 |
| Ta | 1 | 2.178 | 10.924 | 40.047 | 78.199 | 185 | 0.27 | 0.07 |
| Ta | 1 | 1.997 | 12.737 | 40.478 | 78.423 | 251 | 0.36 | 0.09 |
| Ta | 1 | 2.002 | 13.041 | 40.523 | 78.445 | 257 | 0.37 | 0.09 |
| Ta | 1 | 2.103 | 14.695 | 41.050 | 78.721 | 337 | 0.48 | 0.12 |
| Ta | 1 | 2.008 | 12.747 | 40.469 | 78.418 | 249 | 0.36 | 0.09 |
| Ta | 1 | 2.008 | 12.958 | 40.500 | 78.433 | 253 | 0.37 | 0.09 |

### Limits

The motion is harmonic, so the peaks are symmetric. These values have no error bar of their own. No separate long-range electric term is added to the phonons, so the splitting of longitudinal from transverse optical modes is missing at Γ and rough near it.

## Carrier masses of Ta3Al5Te12N2 (S16)

The bands are VASP's, in r²SCAN, with a Hubbard U where the polymorph has one.

The values are those of state S16, which stands for the polymorph.

### The bands

The cell, in Å, is the one relaxed in r²SCAN+rVV10, with 44 atoms. Tensors below are in its Cartesian frame, directions in square brackets are the nearest short multiples of its vectors, within 8°, and k-points are fractions of its reciprocal vectors.

```
    7.8682     0.0124     0.0022
   -0.0819    11.1780     0.0311
   -1.5859    -1.4746    15.1519
```

The density was found in r²SCAN without spin–orbit coupling, in VASP, with plane waves to 500 eV on a 4×3×2 mesh. rVV10, which serves the forces, is left out.

VASP printed these iterations, with the energy, its change and the residuals:

```
       N       E                     dE             d eps       ncg     rms          rms(c)
DAV:   1    -0.104502809190E+04   -0.10450E+04   -0.11049E+01  5208   0.105E+01    0.791E+01
DAV:   2    -0.104492800614E+04    0.10009E+00   -0.79835E-01  6544   0.312E+00    0.497E+01
DAV:   3    -0.104494039368E+04   -0.12388E-01   -0.41942E-01  5968   0.177E+00    0.312E+00
DAV:   4    -0.104493512983E+04    0.52638E-02   -0.11210E-01  6320   0.919E-01    0.115E+00
DAV:   5    -0.104493346524E+04    0.16646E-02   -0.19315E-02  6880   0.429E-01    0.114E+00
DAV:   6    -0.104493345703E+04    0.82088E-05   -0.64948E-03  6608   0.178E-01    0.775E-01
DAV:   7    -0.104493370202E+04   -0.24499E-03   -0.29506E-03  7504   0.179E-01    0.258E-01
DAV:   8    -0.104493362926E+04    0.72753E-04   -0.67605E-04  5840   0.112E-01    0.129E-01
DAV:   9    -0.104493364137E+04   -0.12101E-04   -0.17824E-03  6952   0.120E-01    0.123E-01
DAV:  10    -0.104493363072E+04    0.10646E-04   -0.23993E-04  4560   0.422E-02    0.684E-02
DAV:  11    -0.104493360261E+04    0.28106E-04   -0.17465E-04  4448   0.444E-02    0.294E-02
DAV:  12    -0.104493362479E+04   -0.22174E-04   -0.18552E-04  4280   0.293E-02    0.178E-02
DAV:  13    -0.104493362252E+04    0.22687E-05   -0.16473E-05  3136   0.238E-02
   1 F= -.10449336E+04 E0= -.10449336E+04  d E =-.431552E-20
```

Transport needs the bands' slopes within a few kT of each edge, which a uniform mesh smooths over where a valley is narrow. So the levels were found on a 6×4×4 mesh, and its spacing was then halved, up to three times, wherever a band bends sharply near an edge. That gave 136 distinct k-points, 52 of them on the uniform mesh. 15 valence and 7 conduction bands come within 1.2 eV of the edges, and BoltzTraP2 fitted each by a Fourier series that reaches 112 Å in real space. The density, the levels and the fit took 8383 s on 16 CPUs (AMD EPYC).

These are the levels in eV that VASP returned at those k-points, beginning with the nearest to either edge. V1 is the highest valence level and C1 the lowest conduction level.

| k | V3 | V2 | V1 | C1 | C2 | C3 |
| --- | --- | --- | --- | --- | --- | --- |
| (0, 0.5, 0.5) | 4.1332 | 4.1844 | 4.4365 | 4.8548 | 4.9074 | 5.4196 |
| (0, 0.5, 0.375) | 4.1251 | 4.1818 | 4.4358 | 4.8544 | 4.9092 | 5.4209 |
| (0, 0.5, 0.25) | 4.1015 | 4.1796 | 4.4341 | 4.8530 | 4.9138 | 5.4239 |
| (0, 0.375, 0.375) | 4.1195 | 4.1763 | 4.4329 | 4.8507 | 4.9129 | 5.4126 |
| (0, 0.375, 0.5) | 4.1301 | 4.1800 | 4.4325 | 4.8540 | 4.9076 | 5.4133 |
| (0, 0.5, 0.125) | 4.0798 | 4.1802 | 4.4325 | 4.8509 | 4.9187 | 5.4264 |
| (0, 0.375, 0.25) | 4.0970 | 4.1736 | 4.4323 | 4.8478 | 4.9180 | 5.4130 |
| (0, 0.5, 0) | 4.0736 | 4.1809 | 4.4318 | 4.8499 | 4.9208 | 5.4274 |
| (0.083, 0, −0.375) | 4.0676 | 4.1082 | 4.3413 | 4.8212 | 4.9593 | 5.4095 |
| (0, 0.375, −0.375) | 4.1241 | 4.1797 | 4.4312 | 4.8562 | 4.9049 | 5.4143 |
| (0, 0.375, 0.125) | 4.0778 | 4.1746 | 4.4311 | 4.8471 | 4.9199 | 5.4138 |
| (0.083, 0, −0.25) | 4.0665 | 4.1005 | 4.3442 | 4.8228 | 4.9555 | 5.4154 |
| (0, 0.375, −0.25) | 4.1010 | 4.1785 | 4.4298 | 4.8560 | 4.9065 | 5.4144 |
| (0, 0.375, 0) | 4.0717 | 4.1767 | 4.4297 | 4.8492 | 4.9174 | 5.4140 |
| (0.083, 0, 0.25) | 4.0772 | 4.1078 | 4.3240 | 4.8233 | 4.9547 | 5.3967 |
| (0.167, 0, 0.25) | 4.0512 | 4.0870 | 4.2397 | 4.8237 | 5.0136 | 5.4354 |
| (0, 0.375, −0.125) | 4.0778 | 4.1780 | 4.4291 | 4.8530 | 4.9117 | 5.4141 |
| (0.083, 0, −0.125) | 4.0651 | 4.1019 | 4.3412 | 4.8246 | 4.9518 | 5.4124 |
| (0.083, 0, 0.125) | 4.0654 | 4.1095 | 4.3278 | 4.8249 | 4.9518 | 5.4003 |
| (0.083, 0.125, 0.25) | 4.0746 | 4.1289 | 4.3365 | 4.8249 | 4.9627 | 5.4012 |
| (0.083, 0.125, 0.125) | 4.0684 | 4.1296 | 4.3396 | 4.8251 | 4.9578 | 5.4070 |
| (0.083, −0.125, −0.375) | 4.0764 | 4.1296 | 4.3462 | 4.8252 | 4.9593 | 5.4085 |
| (0.083, 0, 0) | 4.0623 | 4.1081 | 4.3346 | 4.8255 | 4.9505 | 5.4059 |
| (0.083, 0.125, 0) | 4.0690 | 4.1305 | 4.3461 | 4.8267 | 4.9531 | 5.4130 |
| (0.083, −0.125, −0.25) | 4.0679 | 4.1203 | 4.3466 | 4.8267 | 4.9590 | 5.4127 |
| (0.167, 0, 0.5) | 4.0224 | 4.0975 | 4.2670 | 4.8279 | 5.0151 | 5.4292 |
| (0.083, −0.125, 0.375) | 4.0884 | 4.1324 | 4.3364 | 4.8281 | 4.9535 | 5.3964 |
| (0.083, 0.125, −0.125) | 4.0735 | 4.1264 | 4.3528 | 4.8285 | 4.9514 | 5.4174 |
| (0.083, 0.125, 0.5) | 4.0778 | 4.1294 | 4.3463 | 4.8286 | 4.9645 | 5.4023 |
| (0.083, −0.125, −0.125) | 4.0627 | 4.1168 | 4.3438 | 4.8290 | 4.9565 | 5.4083 |
| (0.083, 0.125, −0.25) | 4.0764 | 4.1212 | 4.3563 | 4.8297 | 4.9540 | 5.4178 |
| (0.083, 0.125, −0.375) | 4.0770 | 4.1233 | 4.3537 | 4.8298 | 4.9597 | 5.4113 |
| (0.083, −0.125, 0.25) | 4.0749 | 4.1295 | 4.3339 | 4.8302 | 4.9516 | 5.3947 |
| (0.083, −0.125, 0) | 4.0586 | 4.1212 | 4.3397 | 4.8307 | 4.9537 | 5.4008 |
| (0.167, 0, 0) | 4.0488 | 4.0836 | 4.2292 | 4.8308 | 5.0188 | 5.4438 |
| (0.083, −0.125, 0.125) | 4.0600 | 4.1268 | 4.3356 | 4.8312 | 4.9519 | 5.3959 |
| (0.083, 0.25, 0.125) | 4.0679 | 4.1516 | 4.3605 | 4.8336 | 4.9662 | 5.4161 |
| (0.083, 0.25, 0) | 4.0732 | 4.1551 | 4.3627 | 4.8344 | 4.9608 | 5.4217 |
| (0, 0.25, 0) | 4.0686 | 4.1620 | 4.4182 | 4.8490 | 4.9086 | 5.3957 |
| (0, 0.25, 0.125) | 4.0722 | 4.1595 | 4.4178 | 4.8448 | 4.9146 | 5.3970 |
| (0, 0.25, −0.125) | 4.0761 | 4.1642 | 4.4176 | 4.8538 | 4.9024 | 5.3965 |
| (0.167, 0, −0.25) | 4.0390 | 4.0781 | 4.2564 | 4.8354 | 5.0188 | 5.4417 |
| (0.083, 0.25, 0.25) | 4.0721 | 4.1497 | 4.3600 | 4.8362 | 4.9700 | 5.4092 |
| (0, 0.25, 0.25) | 4.0870 | 4.1597 | 4.4167 | 4.8437 | 4.9172 | 5.3994 |
| (0, 0.25, −0.25) | 4.0976 | 4.1649 | 4.4163 | 4.8564 | 4.8999 | 5.3999 |
| (0, 0.25, 0.375) | 4.1065 | 4.1635 | 4.4155 | 4.8463 | 4.9147 | 5.4024 |
| (0.083, 0.25, −0.125) | 4.0819 | 4.1560 | 4.3658 | 4.8376 | 4.9570 | 5.4239 |
| (0, 0.25, −0.375) | 4.1170 | 4.1654 | 4.4151 | 4.8554 | 4.9027 | 5.4040 |
| (0, 0.25, 0.5) | 4.1193 | 4.1661 | 4.4148 | 4.8512 | 4.9088 | 5.4049 |
| (0.083, −0.25, −0.375) | 4.0947 | 4.1572 | 4.3567 | 4.8395 | 4.9605 | 5.4103 |
| (0.083, −0.25, −0.25) | 4.0824 | 4.1465 | 4.3555 | 4.8402 | 4.9624 | 5.4138 |
| (0.083, −0.25, 0.5) | 4.1011 | 4.1636 | 4.3556 | 4.8403 | 4.9569 | 5.4051 |
| (0.083, 0.25, 0.375) | 4.0821 | 4.1503 | 4.3618 | 4.8409 | 4.9703 | 5.4053 |
| (0.083, 0.25, −0.25) | 4.0897 | 4.1528 | 4.3684 | 4.8416 | 4.9571 | 5.4221 |
| (0.083, −0.25, −0.125) | 4.0673 | 4.1421 | 4.3531 | 4.8417 | 4.9615 | 5.4110 |
| (0.083, −0.25, 0.375) | 4.0952 | 4.1617 | 4.3528 | 4.8418 | 4.9539 | 5.4016 |
| (0.083, −0.25, 0) | 4.0552 | 4.1454 | 4.3510 | 4.8430 | 4.9586 | 5.4050 |
| (0.083, −0.25, 0.25) | 4.0730 | 4.1567 | 4.3505 | 4.8430 | 4.9534 | 5.3999 |
| (0.083, −0.25, 0.125) | 4.0532 | 4.1512 | 4.3499 | 4.8434 | 4.9553 | 5.4008 |
| (0, 0.125, 0.25) | 4.0803 | 4.1335 | 4.3894 | 4.8442 | 4.9116 | 5.3936 |
| (0, 0.125, 0.375) | 4.0935 | 4.1390 | 4.3849 | 4.8444 | 4.9141 | 5.3988 |
| (0.083, 0.25, 0.5) | 4.0904 | 4.1499 | 4.3655 | 4.8445 | 4.9668 | 5.4079 |
| (0.083, 0.25, −0.375) | 4.0935 | 4.1496 | 4.3684 | 4.8446 | 4.9613 | 5.4155 |
| (0, 0, 0.5) | 4.0930 | 4.1228 | 4.3667 | 4.8456 | 4.9131 | 5.4021 |
| (0, 0, 0.375) | 4.0914 | 4.1177 | 4.3699 | 4.8466 | 4.9104 | 5.3989 |
| (0.083, 0.375, 0) | 4.0738 | 4.1652 | 4.3668 | 4.8469 | 4.9670 | 5.4336 |
| (0, 0.125, 0.125) | 4.0691 | 4.1326 | 4.3948 | 4.8470 | 4.9053 | 5.3892 |
| (0, 0.125, 0.5) | 4.1029 | 4.1413 | 4.3838 | 4.8474 | 4.9115 | 5.4021 |
| (0.083, 0.375, 0.125) | 4.0638 | 4.1614 | 4.3688 | 4.8475 | 4.9700 | 5.4288 |
| (0.083, 0.375, −0.125) | 4.0879 | 4.1684 | 4.3658 | 4.8488 | 4.9643 | 5.4337 |
| (0, 0, 0.25) | 4.0806 | 4.1133 | 4.3773 | 4.8491 | 4.9039 | 5.3926 |
| (0.083, 0.375, 0.25) | 4.0694 | 4.1593 | 4.3701 | 4.8509 | 4.9712 | 5.4217 |
| (0, 0.125, 0) | 4.0653 | 4.1348 | 4.3982 | 4.8510 | 4.8987 | 5.3871 |
| (0, 0.125, −0.375) | 4.1036 | 4.1371 | 4.3870 | 4.8515 | 4.9052 | 5.3997 |
| (0, 0, 0.125) | 4.0655 | 4.1156 | 4.3847 | 4.8516 | 4.8971 | 5.3874 |
| (0.167, 0.25, 0) | 4.0517 | 4.1284 | 4.2464 | 4.8519 | 5.0408 | 5.4484 |
| (0.083, 0.375, −0.25) | 4.1009 | 4.1697 | 4.3668 | 4.8521 | 4.9635 | 5.4293 |
| (0, 0, 0) | 4.0592 | 4.1174 | 4.3878 | 4.8527 | 4.8942 | 5.3855 |
| (0.083, −0.375, −0.25) | 4.0997 | 4.1639 | 4.3574 | 4.8531 | 4.9659 | 5.4224 |
| (0.083, −0.375, −0.375) | 4.1100 | 4.1747 | 4.3589 | 4.8532 | 4.9639 | 5.4178 |
| (0.083, −0.375, −0.125) | 4.0798 | 4.1586 | 4.3567 | 4.8538 | 4.9657 | 5.4235 |
| (0, 0.125, −0.125) | 4.0714 | 4.1361 | 4.3974 | 4.8540 | 4.8959 | 5.3884 |
| (0.083, −0.375, 0.5) | 4.1104 | 4.1793 | 4.3604 | 4.8540 | 4.9609 | 5.4137 |
| (0, 0.125, −0.25) | 4.0889 | 4.1356 | 4.3927 | 4.8542 | 4.8987 | 5.3934 |
| (0.083, −0.375, 0) | 4.0595 | 4.1593 | 4.3573 | 4.8548 | 4.9634 | 5.4208 |
| (0.083, 0.375, 0.375) | 4.0890 | 4.1608 | 4.3704 | 4.8550 | 4.9700 | 5.4166 |
| (0.083, −0.375, 0.375) | 4.0984 | 4.1738 | 4.3611 | 4.8552 | 4.9585 | 5.4125 |
| (0.083, 0.375, −0.375) | 4.1076 | 4.1683 | 4.3688 | 4.8554 | 4.9649 | 5.4225 |
| (0.083, −0.375, 0.125) | 4.0493 | 4.1622 | 4.3589 | 4.8557 | 4.9603 | 5.4169 |
| (0.083, −0.375, 0.25) | 4.0696 | 4.1666 | 4.3606 | 4.8559 | 4.9583 | 5.4139 |
| (0.083, 0.5, −0.125) | 4.0884 | 4.1677 | 4.3593 | 4.8561 | 4.9676 | 5.4359 |
| (0.083, 0.5, 0) | 4.0685 | 4.1654 | 4.3618 | 4.8563 | 4.9674 | 5.4361 |
| (0.167, −0.25, 0.25) | 4.0494 | 4.1238 | 4.2332 | 4.8567 | 5.0259 | 5.4345 |
| (0.083, 0.375, 0.5) | 4.1038 | 4.1648 | 4.3700 | 4.8569 | 4.9675 | 5.4170 |
| (0.083, 0.5, −0.25) | 4.1061 | 4.1726 | 4.3591 | 4.8569 | 4.9673 | 5.4313 |
| (0.083, 0.5, 0.125) | 4.0551 | 4.1641 | 4.3651 | 4.8576 | 4.9667 | 5.4322 |
| (0.167, −0.25, 0.5) | 4.0630 | 4.1366 | 4.2443 | 4.8583 | 5.0321 | 5.4320 |
| (0.083, 0.5, −0.375) | 4.1138 | 4.1786 | 4.3611 | 4.8583 | 4.9667 | 5.4248 |
| (0.083, 0.5, 0.25) | 4.0672 | 4.1645 | 4.3670 | 4.8594 | 4.9657 | 5.4262 |
| (0.083, 0.5, 0.5) | 4.1111 | 4.1777 | 4.3639 | 4.8599 | 4.9657 | 5.4207 |
| (0.167, 0.25, 0.25) | 4.0447 | 4.1155 | 4.2553 | 4.8602 | 5.0429 | 5.4364 |
| (0.083, 0.5, 0.375) | 4.0958 | 4.1698 | 4.3663 | 4.8604 | 4.9652 | 5.4214 |
| (0.167, 0.25, −0.25) | 4.0506 | 4.1224 | 4.2692 | 4.8617 | 5.0392 | 5.4427 |
| (0.167, −0.25, 0) | 4.0304 | 4.1088 | 4.2270 | 4.8626 | 5.0332 | 5.4388 |
| (0.167, −0.25, −0.25) | 4.0479 | 4.1189 | 4.2352 | 4.8641 | 5.0397 | 5.4413 |
| (0.167, 0.25, 0.5) | 4.0375 | 4.1120 | 4.2767 | 4.8710 | 5.0421 | 5.4294 |
| (0.167, 0.5, −0.25) | 4.0606 | 4.1483 | 4.2309 | 4.8873 | 5.0621 | 5.4427 |
| (0.167, 0.5, 0) | 4.0413 | 4.1260 | 4.2274 | 4.8897 | 5.0527 | 5.4488 |
| (0.167, 0.5, 0.5) | 4.0650 | 4.1564 | 4.2337 | 4.8917 | 5.0622 | 5.4344 |
| (0.167, 0.5, 0.25) | 4.0495 | 4.1268 | 4.2311 | 4.8940 | 5.0525 | 5.4416 |
| (0.333, 0, 0.25) | 3.9705 | 4.0494 | 4.1838 | 4.9107 | 5.0460 | 5.3544 |
| (0.333, 0, 0) | 3.9982 | 4.0296 | 4.1448 | 4.9109 | 5.0690 | 5.3527 |
| (0.333, 0, −0.25) | 4.0003 | 4.0715 | 4.1463 | 4.9191 | 5.0605 | 5.3395 |
| (0.333, 0, 0.5) | 3.9682 | 4.0747 | 4.1972 | 4.9192 | 5.0367 | 5.3426 |
| (0.333, −0.25, 0.25) | 4.0034 | 4.0373 | 4.1347 | 4.9443 | 5.0927 | 5.3477 |
| (0.333, 0.25, 0) | 3.9788 | 4.0660 | 4.1189 | 4.9493 | 5.1126 | 5.3528 |
| (0.333, −0.25, 0.5) | 4.0127 | 4.0475 | 4.1541 | 4.9502 | 5.0944 | 5.3380 |
| (0.333, 0.25, −0.25) | 3.9921 | 4.0690 | 4.1502 | 4.9517 | 5.1081 | 5.3393 |
| (0.333, −0.25, 0) | 3.9899 | 4.0485 | 4.1104 | 4.9532 | 5.0992 | 5.3445 |
| (0.5, 0, 0.5) | 3.9813 | 4.0870 | 4.1472 | 4.9576 | 5.0228 | 5.2580 |
| (0.333, −0.25, −0.25) | 4.0141 | 4.0554 | 4.1249 | 4.9594 | 5.1003 | 5.3346 |
| (0.333, 0.25, 0.25) | 3.9491 | 4.0434 | 4.1768 | 4.9626 | 5.0854 | 5.3579 |
| (0.333, 0.25, 0.5) | 3.9897 | 4.0482 | 4.1991 | 4.9663 | 5.0796 | 5.3446 |
| (0.5, 0, 0.25) | 3.9651 | 4.0898 | 4.1173 | 4.9710 | 5.0226 | 5.2687 |
| (0.5, 0, 0) | 3.9551 | 4.0883 | 4.0995 | 4.9841 | 5.0211 | 5.2832 |
| (0.333, 0.5, 0.5) | 3.9875 | 4.0684 | 4.1497 | 4.9922 | 5.1419 | 5.3407 |
| (0.333, 0.5, −0.25) | 4.0013 | 4.0577 | 4.1275 | 4.9944 | 5.1504 | 5.3277 |
| (0.333, 0.5, 0.25) | 3.9740 | 4.0790 | 4.0973 | 4.9961 | 5.1377 | 5.3517 |
| (0.333, 0.5, 0) | 4.0066 | 4.0458 | 4.0811 | 4.9980 | 5.1464 | 5.3371 |
| (0.5, 0.25, 0.5) | 3.9855 | 4.0507 | 4.1539 | 5.0150 | 5.0548 | 5.2545 |
| (0.5, 0.25, 0.25) | 3.9764 | 4.0437 | 4.1298 | 5.0178 | 5.0552 | 5.2666 |
| (0.5, 0.25, −0.25) | 3.9867 | 4.0545 | 4.1027 | 5.0238 | 5.0559 | 5.2738 |
| (0.5, 0.25, 0) | 3.9626 | 4.0428 | 4.0851 | 5.0273 | 5.0565 | 5.2904 |
| (0.5, 0.5, 0) | 3.9758 | 4.0144 | 4.0538 | 5.0533 | 5.1273 | 5.2616 |
| (0.5, 0.5, 0.25) | 3.9850 | 4.0463 | 4.0881 | 5.0563 | 5.1188 | 5.2468 |
| (0.5, 0.5, 0.5) | 3.9896 | 4.0410 | 4.1360 | 5.0595 | 5.1102 | 5.2368 |

BoltzTraP2 returned 4.4365 eV for the valence band's top and 4.8165 eV for the conduction band's bottom. Their difference is a gap of 0.380 eV, against 0.403 eV in the run that relaxed the cell, which had rVV10 and other settings. A semilocal gap is too narrow, and a hybrid functional widens it by mixing in exact exchange. In separate runs in our DFT code, the dielectric-dependent hybrid of r²SCAN made this state's gap 0.266 eV wider than r²SCAN did, so for transport the two sides were moved that much further apart. That matters only for carriers that heat excites across it, and leaves the masses as they are.

A series can swing between its points, so 36 further k-points beside the edges were calculated and kept out of the fit:

| k | V1 calculated | V1 fitted | C1 calculated | C1 fitted |
| --- | --- | --- | --- | --- |
| (0.012, 0.243, 0.011) | 4.4166 | 4.4166 | 4.8470 | 4.8474 |
| (0.009, 0.289, −0.028) | 4.4229 | 4.4229 | 4.8489 | 4.8491 |
| (−0.032, 0.274, 0.071) | 4.4092 | 4.4094 | 4.8464 | 4.8466 |
| (−0.059, 0.352, −0.057) | 4.3895 | 4.3895 | 4.8516 | 4.8521 |
| (0.012, 0.243, 0.261) | 4.4141 | 4.4139 | 4.8424 | 4.8430 |
| (0.009, 0.289, 0.222) | 4.4234 | 4.4232 | 4.8435 | 4.8440 |
| (−0.032, 0.274, 0.321) | 4.4100 | 4.4101 | 4.8446 | 4.8444 |
| (−0.059, 0.352, 0.193) | 4.3900 | 4.3900 | 4.8491 | 4.8488 |
| (0.012, 0.493, 0.011) | 4.4304 | 4.4303 | 4.8498 | 4.8499 |
| (0.009, −0.461, −0.028) | 4.4307 | 4.4306 | 4.8499 | 4.8498 |
| (−0.032, −0.476, 0.071) | 4.4198 | 4.4200 | 4.8506 | 4.8505 |
| (−0.059, −0.398, −0.057) | 4.3985 | 4.3984 | 4.8461 | 4.8469 |
| (0.012, 0.493, 0.261) | 4.4338 | 4.4336 | 4.8524 | 4.8531 |
| (0.009, −0.461, 0.222) | 4.4326 | 4.4324 | 4.8536 | 4.8539 |
| (−0.032, −0.476, 0.321) | 4.4212 | 4.4217 | 4.8546 | 4.8542 |
| (−0.059, −0.398, 0.193) | 4.3951 | 4.3954 | 4.8509 | 4.8513 |
| (0.012, 0.493, −0.489) | 4.4347 | 4.4348 | 4.8547 | 4.8548 |
| (0.009, −0.461, 0.472) | 4.4351 | 4.4350 | 4.8548 | 4.8549 |
| (−0.032, −0.476, −0.429) | 4.4257 | 4.4255 | 4.8538 | 4.8549 |
| (−0.059, −0.398, 0.443) | 4.3986 | 4.3990 | 4.8545 | 4.8554 |
| (0.178, −0.007, 0.011) | 4.2155 | 4.2160 | 4.8342 | 4.8347 |
| (0.175, 0.039, −0.028) | 4.2228 | 4.2244 | 4.8342 | 4.8341 |
| (0.135, 0.024, 0.071) | 4.2663 | 4.2668 | 4.8217 | 4.8201 |
| (0.108, 0.102, −0.057) | 4.3168 | 4.3171 | 4.8246 | 4.8223 |
| (0.178, −0.007, 0.261) | 4.2326 | 4.2315 | 4.8271 | 4.8276 |
| (0.175, 0.039, 0.222) | 4.2318 | 4.2327 | 4.8273 | 4.8276 |
| (0.135, 0.024, 0.321) | 4.2748 | 4.2766 | 4.8182 | 4.8182 |
| (0.108, 0.102, 0.193) | 4.3049 | 4.3062 | 4.8211 | 4.8196 |
| (0.178, −0.007, −0.489) | 4.2593 | 4.2582 | 4.8327 | 4.8328 |
| (0.175, 0.039, 0.472) | 4.2623 | 4.2627 | 4.8332 | 4.8330 |
| (0.135, 0.024, −0.429) | 4.2966 | 4.2975 | 4.8223 | 4.8204 |
| (0.108, 0.102, 0.443) | 4.3172 | 4.3188 | 4.8244 | 4.8238 |
| (0.178, −0.007, −0.239) | 4.2420 | 4.2421 | 4.8403 | 4.8409 |
| (0.175, 0.039, −0.278) | 4.2545 | 4.2547 | 4.8400 | 4.8395 |
| (0.135, 0.024, −0.179) | 4.2869 | 4.2869 | 4.8263 | 4.8238 |
| (0.108, 0.102, −0.307) | 4.3305 | 4.3308 | 4.8273 | 4.8246 |

Over all the bands, weighted by how near each level is to its edge, the root mean square miss is 0.9 meV. The series overshoots the calculated edges by 5 meV at most.

### Valleys and band edges

A valley is a minimum of a band's distance from the gap. Minima with a barrier of under 15 meV between them count as one valley, which is placed at a point of symmetry if it holds one, and its depth is that of its lowest point. These lie within 0.3 eV of their edge. Copies are those that symmetry makes, less any that are joined in that way, and more copies or bands hold more carriers at the same energy.

| Carriers | k | Depth (eV) | Copies | Bands |
| --- | --- | --- | --- | --- |
| holes | (0, 0.5, 0.5) | 0.000 | 1 | 1 |
| holes | (0, 0.5, 0.5) | 0.252 | 1 | 1 |
| electrons | (0.125, 0, 0.25) | 0.000 | 2 | 1 |
| electrons | (0, 0, 0) | 0.078 | 1 | 1 |
| electrons | (0.5, 0, 0) | 0.205 | 1 | 1 |

The highest valence band is 0.38 eV wide among the calculated points, and the lowest conduction band 0.24 eV.

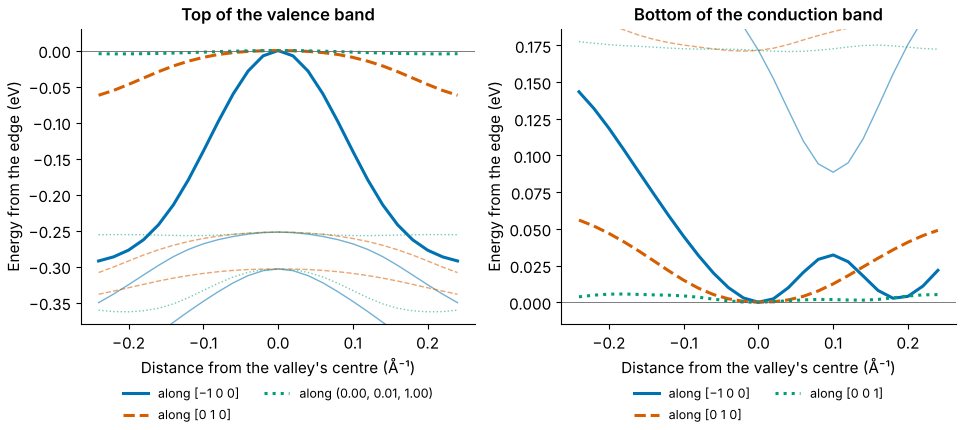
The interpolated bands of Ta3Al5Te12N2 (S16) near each edge, in r²SCAN, along the three principal axes of that side's conductivity. Thick lines are the band at the edge, and thin ones any of the next three that come into view. The two panels have their own scales.

The band at the holes' edge, in eV from that edge, through k = (0, 0.5, 0.5):

| Distance (Å⁻¹) | Along [−1 0 0] | Along [0 1 0] | Along (0.00, 0.01, 1.00) |
| --- | --- | --- | --- |
| −0.24 | −0.2922 | −0.0621 | −0.0044 |
| −0.22 | −0.2865 | −0.0554 | −0.0047 |
| −0.20 | −0.2772 | −0.0471 | −0.0046 |
| −0.18 | −0.2628 | −0.0382 | −0.0044 |
| −0.16 | −0.2421 | −0.0294 | −0.0040 |
| −0.14 | −0.2143 | −0.0214 | −0.0035 |
| −0.12 | −0.1796 | −0.0148 | −0.0029 |
| −0.10 | −0.1399 | −0.0095 | −0.0022 |
| −0.08 | −0.0987 | −0.0055 | −0.0015 |
| −0.06 | −0.0602 | −0.0029 | −0.0009 |
| −0.04 | −0.0284 | −0.0012 | −0.0004 |
| −0.02 | −0.0074 | −0.0003 | −0.0001 |
| 0.00 | 0.0000 | 0.0000 | 0.0000 |
| 0.02 | −0.0074 | −0.0003 | −0.0001 |
| 0.04 | −0.0284 | −0.0012 | −0.0004 |
| 0.06 | −0.0602 | −0.0029 | −0.0009 |
| 0.08 | −0.0987 | −0.0055 | −0.0015 |
| 0.10 | −0.1399 | −0.0095 | −0.0022 |
| 0.12 | −0.1796 | −0.0148 | −0.0029 |
| 0.14 | −0.2143 | −0.0214 | −0.0035 |
| 0.16 | −0.2421 | −0.0294 | −0.0040 |
| 0.18 | −0.2628 | −0.0382 | −0.0044 |
| 0.20 | −0.2772 | −0.0471 | −0.0046 |
| 0.22 | −0.2865 | −0.0554 | −0.0047 |
| 0.24 | −0.2922 | −0.0621 | −0.0044 |

Its rise is its mean move away from the gap at ±0.04 Å⁻¹, and a parabola has m/mₑ = 3.81 eV Å² × k² over that rise. These masses are the fitted series' at this one point, and the next section's average over all the warm carriers. A rise that is smaller than the fit's miss of 0.9 meV gives only a rough one.

| Along | Rise (meV) | Mass (mₑ) |
| --- | --- | --- |
| [−1 0 0] | 28.40 | 0.21 |
| [0 1 0] | 1.20 | 5.1 |
| (0.00, 0.01, 1.00) | 0.40 | 15 |

The band at the electrons' edge, in eV from that edge, through k = (0.125, 0, 0.25):

| Distance (Å⁻¹) | Along [−1 0 0] | Along [0 1 0] | Along [0 0 1] |
| --- | --- | --- | --- |
| −0.24 | 0.1434 | 0.0560 | 0.0037 |
| −0.22 | 0.1320 | 0.0519 | 0.0048 |
| −0.20 | 0.1186 | 0.0469 | 0.0055 |
| −0.18 | 0.1039 | 0.0412 | 0.0056 |
| −0.16 | 0.0888 | 0.0349 | 0.0053 |
| −0.14 | 0.0738 | 0.0282 | 0.0050 |
| −0.12 | 0.0590 | 0.0214 | 0.0048 |
| −0.10 | 0.0449 | 0.0150 | 0.0043 |
| −0.08 | 0.0317 | 0.0095 | 0.0034 |
| −0.06 | 0.0198 | 0.0052 | 0.0021 |
| −0.04 | 0.0099 | 0.0023 | 0.0009 |
| −0.02 | 0.0029 | 0.0006 | 0.0001 |
| 0.00 | 0.0000 | 0.0000 | 0.0000 |
| 0.02 | 0.0023 | 0.0003 | 0.0004 |
| 0.04 | 0.0099 | 0.0016 | 0.0010 |
| 0.06 | 0.0203 | 0.0040 | 0.0016 |
| 0.08 | 0.0292 | 0.0077 | 0.0019 |
| 0.10 | 0.0322 | 0.0125 | 0.0018 |
| 0.12 | 0.0276 | 0.0181 | 0.0015 |
| 0.14 | 0.0179 | 0.0241 | 0.0014 |
| 0.16 | 0.0080 | 0.0300 | 0.0019 |
| 0.18 | 0.0027 | 0.0357 | 0.0030 |
| 0.20 | 0.0040 | 0.0409 | 0.0042 |
| 0.22 | 0.0110 | 0.0454 | 0.0050 |
| 0.24 | 0.0217 | 0.0490 | 0.0052 |

Its rises and masses are found in the same way.

| Along | Rise (meV) | Mass (mₑ) |
| --- | --- | --- |
| [−1 0 0] | 9.90 | 0.62 |
| [0 1 0] | 1.95 | 3.1 |
| [0 0 1] | 0.95 | 6.4 |

### Effective masses

The mass that counts for conduction averages over every valley and band that the carriers occupy. With one time τ between collisions, σ = ne²τ/m, so the calculated σ/τ and n give the tensor 1/m without any knowledge of τ.

For holes at 300 K, BoltzTraP2 returned these densities and conductivities, with σ/τ in 10¹⁶ S/(m s):

| Fermi level into the band (eV) | Holes per cm³ | xx | xy | xz | yy | yz | zz |
| --- | --- | --- | --- | --- | --- | --- | --- |
| −0.220 | 1.38×10¹⁶ | 0.1411 | 0.0023 | 0.0005 | 0.0067 | 0.0000 | 0.0003 |
| −0.200 | 2.99×10¹⁶ | 0.3058 | 0.0049 | 0.0010 | 0.0145 | −0.0001 | 0.0007 |
| −0.180 | 6.47×10¹⁶ | 0.6627 | 0.0107 | 0.0021 | 0.0314 | −0.0002 | 0.0016 |
| −0.160 | 1.40×10¹⁷ | 1.4357 | 0.0231 | 0.0046 | 0.0679 | −0.0004 | 0.0034 |
| −0.140 | 3.03×10¹⁷ | 3.1082 | 0.0499 | 0.0101 | 0.1470 | −0.0009 | 0.0074 |
| −0.120 | 6.56×10¹⁷ | 6.7191 | 0.1079 | 0.0217 | 0.3177 | −0.0018 | 0.0161 |
| −0.100 | 1.42×10¹⁸ | 14.4798 | 0.2322 | 0.0469 | 0.6837 | −0.0039 | 0.0347 |
| −0.080 | 3.03×10¹⁸ | 30.9975 | 0.4955 | 0.1005 | 1.4599 | −0.0082 | 0.0744 |
| −0.060 | 6.43×10¹⁸ | 65.4475 | 1.0394 | 0.2129 | 3.0653 | −0.0167 | 0.1580 |
| −0.040 | 1.33×10¹⁹ | 134.4440 | 2.1069 | 0.4405 | 6.2220 | −0.0314 | 0.3288 |
| −0.020 | 2.63×10¹⁹ | 262.6750 | 4.0105 | 0.8747 | 11.8535 | −0.0517 | 0.6594 |
| 0.000 | 4.86×10¹⁹ | 473.8960 | 6.9079 | 1.6302 | 20.3159 | −0.0695 | 1.2486 |
| +0.020 | 8.20×10¹⁹ | 769.9850 | 10.4431 | 2.7862 | 29.9658 | −0.0745 | 2.1844 |

Between those rows, the 1.0×10¹⁷ holes per cm³ of a net doping of 10¹⁷ have this σ/τ, in the same unit:

```
    1.0244     0.0165     0.0033
    0.0165     0.0485    -0.0003
    0.0033    -0.0003     0.0024
```

Dividing by ne²/mₑ = 0.2818, also in that unit, gives 1/m in 1/mₑ:

```
    3.635     0.058     0.012
    0.058     0.172    -0.001
    0.012    -0.001     0.009
```

Its principal masses are 0.28 along [1 0 0], 5.8 along [0 1 0] and over 30 along (0.00, 0.01, 1.00). The conductivity mass of grains side by side is their harmonic mean, 0.786 mₑ. The Fermi level lies 0.169 eV from the edge, inside the gap, where one parabolic band of free electrons would hold 3.67×10¹⁶ per cm³. The density-of-states mass is therefore (1.00×10¹⁷/3.67×10¹⁶)^(2/3) = 1.95 mₑ.

With four different tenths of the k-points left out of the fit, though never the two at the edges, the conductivity mass is 0.7869, 0.7909, 0.7869 and 0.7864. Its largest change, 0.0047 mₑ, is taken as the error from the sampling.

For electrons at 300 K, BoltzTraP2 returned these densities and conductivities, with σ/τ in 10¹⁶ S/(m s):

| Fermi level into the band (eV) | Electrons per cm³ | xx | xy | xz | yy | yz | zz |
| --- | --- | --- | --- | --- | --- | --- | --- |
| −0.256 | 1.15×10¹⁶ | 0.0247 | 0.0005 | 0.0002 | 0.0050 | 0.0002 | 0.0005 |
| −0.236 | 2.50×10¹⁶ | 0.0535 | 0.0010 | 0.0004 | 0.0108 | 0.0004 | 0.0010 |
| −0.216 | 5.42×10¹⁶ | 0.1159 | 0.0023 | 0.0009 | 0.0233 | 0.0010 | 0.0022 |
| −0.196 | 1.18×10¹⁷ | 0.2511 | 0.0049 | 0.0019 | 0.0506 | 0.0021 | 0.0048 |
| −0.176 | 2.55×10¹⁷ | 0.5441 | 0.0106 | 0.0041 | 0.1096 | 0.0045 | 0.0105 |
| −0.156 | 5.52×10¹⁷ | 1.1785 | 0.0229 | 0.0089 | 0.2373 | 0.0097 | 0.0227 |
| −0.136 | 1.20×10¹⁸ | 2.5505 | 0.0496 | 0.0193 | 0.5135 | 0.0210 | 0.0490 |
| −0.116 | 2.58×10¹⁸ | 5.5091 | 0.1071 | 0.0416 | 1.1088 | 0.0454 | 0.1058 |
| −0.096 | 5.57×10¹⁸ | 11.8516 | 0.2300 | 0.0891 | 2.3832 | 0.0976 | 0.2274 |
| −0.076 | 1.19×10¹⁹ | 25.2788 | 0.4887 | 0.1888 | 5.0737 | 0.2079 | 0.4842 |
| −0.056 | 2.52×10¹⁹ | 52.9759 | 1.0153 | 0.3903 | 10.5894 | 0.4342 | 1.0105 |
| −0.036 | 5.19×10¹⁹ | 107.2750 | 2.0185 | 0.7679 | 21.2541 | 0.8730 | 2.0286 |

Between those rows, the 1.0×10¹⁷ electrons per cm³ of a net doping of 10¹⁷ have this σ/τ, in the same unit:

```
    0.213568     0.004160     0.001615
    0.004160     0.043014     0.001762
    0.001615     0.001762     0.004105
```

Dividing by ne²/mₑ = 0.2818, also in that unit, gives 1/m in 1/mₑ:

```
    0.75787     0.01476     0.00573
    0.01476     0.15264     0.00625
    0.00573     0.00625     0.01457
```

Its principal masses are 1.3 along [1 0 0], 6.6 along [0 1 0] and over 30 along [0 0 1]. The conductivity mass of grains side by side is their harmonic mean, 3.24 mₑ. The Fermi level lies 0.200 eV from the edge, inside the gap, where one parabolic band of free electrons would hold 1.09×10¹⁶ per cm³. The density-of-states mass is therefore (1.00×10¹⁷/1.09×10¹⁶)^(2/3) = 4.39 mₑ.

With four different tenths of the k-points left out of the fit, though never the two at the edges, the conductivity mass is 3.258, 3.258, 3.219 and 3.244. Its largest change, 0.024 mₑ, is taken as the error from the sampling. BoltzTraP2's four fits and sums, for both carriers, took 3 s on 4 CPUs (AMD EPYC).

Hotter carriers reach further from the edge, where a band is no longer a parabola and other valleys begin:

| Carriers | T (K) | Lightest | Middle | Heaviest | Conductivity mass | Density-of-states mass |
| --- | --- | --- | --- | --- | --- | --- |
| holes | 300 | 0.275 | 5.85 | over 30 | 0.786 | 1.95 |
| holes | 600 | 0.367 | 10.6 | over 30 | 1.06 | 1.63 |
| holes | 900 | 0.545 | 15.6 | over 30 | 1.56 | 1.57 |
| electrons | 300 | 1.32 | 6.56 | over 30 | 3.24 | 4.39 |
| electrons | 600 | 1.60 | 9.90 | over 30 | 4.08 | 3.55 |
| electrons | 900 | 1.92 | 12.6 | over 30 | 4.94 | 3.08 |

### The undoped crystal

A band holds carriers as N = 2(m kT/2πħ²)^(3/2) levels at its edge would, with m the density-of-states mass above. Heat then excites nᵢ = √(N_c N_v) exp(−E_g/2kT) of each kind. The gap is 0.380 + 0.266 = 0.646 eV, with the correction from the dielectric-dependent hybrid of r²SCAN, and is kept at its value for atoms at rest. Hybrids differ in how much exact exchange they mix in, and so in the gap. In the calculation of this polymorph's optics, HSE06 widens it by 0.657 − 0.383 = 0.274 eV. That would multiply nᵢ at 300 K by exp((0.266 − 0.274) eV/2kT), which is about 0.86. That the two agree doesn't bound the gap's error.

| T (K) | N_c (per cm³) | N_v (per cm³) | E_g/2kT | nᵢ (per cm³) | Fermi level above the valence top (eV) |
| --- | --- | --- | --- | --- | --- |
| 300 | 2.31×10²⁰ | 6.84×10¹⁹ | 12.49 | 4.71×10¹⁴ | 0.307 |
| 600 | 4.74×10²⁰ | 1.47×10²⁰ | 6.25 | 5.11×10¹⁷ | 0.293 |
| 900 | 7.04×10²⁰ | 2.57×10²⁰ | 4.16 | 6.61×10¹⁸ | 0.284 |

### Limits

A mass's error bar is its largest change when a tenth of the k-points is left out of the fit. That covers the sampling alone, and not the functional or the model. Along [0 1 0] and (0.00, 0.01, 1.00) the holes' mass is over 3, so their motion that way would be by hopping, and band transport's values along it aren't to be believed. Spin–orbit coupling is left out of S16, though heavy elements make up much of a band edge in the run that relaxed the cell, so that side's mass is uncertain. No Boltzmann mobility is given. The least direct gap is under 0.5 eV in the r²SCAN+rVV10 run that relaxed the cell, so the lightest mass is probably too small. Whether the crystal can be doped is a question for its defects.
